# Simulated properties of NaB4SbF16, polymorph S1

The nominal charges in NaB4SbF16 are Na +1, B +3, Sb +3 and F -1. A structure search gave the polymorphs and their orderings their names. “The learned potential” is the interatomic potential of that search. PET-MAD and PET-OMat are open learned potentials, and are named wherever they're used. Our DFT code, like VASP, is a plane-wave DFT code. These logs supplement a report on the compound, whose other calculations supply the inputs that aren't derived here.

S1, an ordered state, as relaxed in r²SCAN+rVV10 with no U, in fractional coordinates:
Cc; a 20.419, b 6.412, c 8.552, α 90.0, β 111.0, γ 90.0
Na 4a 0.767 0.600 0.254
B 4a 0.934 0.618 0.227
B 4a 0.630 0.921 0.249
B 4a 0.654 0.661 0.847
B 4a 0.816 0.876 0.643
Sb 4a 0.501 0.622 0.377
F 4a 0.822 0.210 0.002
F 4a 0.595 0.642 0.891
F 4a 0.612 0.794 0.359
F 4a 0.713 0.567 0.958
F 4a 0.670 0.107 0.363
F 4a 0.680 0.167 0.699
F 4a 0.641 0.397 0.186
F 4a 0.575 0.006 0.127
F 4a 0.802 0.917 0.131
F 4a 0.934 0.334 0.572
F 4a 0.985 0.451 0.296
F 4a 0.960 0.788 0.341
F 4a 0.892 0.140 0.282
F 4a 0.871 0.444 0.728
F 4a 0.776 0.238 0.209
F 4a 0.991 0.916 0.648
Na has 7 F at 2.22–2.61 Å; B has 4 F at 1.35–1.59 Å; Sb has 4 F at 1.91–2.28 Å.
By those neighbours, the Na polyhedra share corners with one another and form chains; the B polyhedra share corners with one another and form isolated groups; no two Sb share an anion. All the bonds between cations and anions together form sheets.

A calculation below may use another cell or other axes, or relax the structure again.

## Charges and bonding of NaB4SbF16 in polymorph S1

It is one ordered structure, in space group Cc.

Bader's analysis divides space at the surfaces across which the electron density has no gradient, so that each nucleus has a basin. The basins were found in the density of all electrons, rebuilt from the projector-augmented waves, with the weights of Yu and Trinkle in critic2. The smooth valence density was then added up in them, since a grid can't resolve the cusps at the nuclei.

The cell has 44 atoms, and these vectors in Å, which fix the axes x, y and z and all fractional coordinates: a₁ = (0.0000, 6.4119, 0.0000); a₂ = (-3.0820, 0.0000, 7.9772); a₃ = (10.2095, -3.2059, 0.0132). The density is that of r²SCAN+rVV10 in VASP at 600 eV, on a 4×3×3 mesh of k-points, and is tabulated on a grid of 108×144×180 points.

```
       N       E                     dE             d eps       ncg     rms          rms(c)
DAV:   1    -0.336375469355E+03   -0.33638E+03   -0.94981E+00 13680   0.232E+01    0.308E+00
DAV:   2    -0.336194596076E+03    0.18087E+00   -0.10058E+00 13640   0.104E+01    0.126E+00
DAV:   3    -0.336189421185E+03    0.51749E-02   -0.23161E-01 13792   0.318E+00    0.726E-01
DAV:   4    -0.336189760133E+03   -0.33895E-03   -0.29196E-02 14064   0.166E+00    0.370E-01
DAV:   5    -0.336188055015E+03    0.17051E-02   -0.71420E-03 13208   0.822E-01    0.912E-02
DAV:   6    -0.336187827980E+03    0.22703E-03   -0.23201E-03 14120   0.397E-01    0.470E-02
DAV:   7    -0.336187626013E+03    0.20197E-03   -0.28388E-04 11808   0.181E-01    0.225E-02
DAV:   8    -0.336187563435E+03    0.62578E-04   -0.19261E-04 10440   0.117E-01    0.295E-02
DAV:   9    -0.336187581093E+03   -0.17658E-04   -0.16214E-04 10360   0.107E-01    0.894E-03
DAV:  10    -0.336187589129E+03   -0.80363E-05   -0.35822E-05  6544   0.637E-02
   1 F= -.33618759E+03 E0= -.33618759E+03  d E =-.832477E-14
```

This is critic2's table, with the atoms in order of atomic number. Volumes are in bohr³, each of 0.14818 Å³. The last column has the valence electrons in each basin, and the columns cp, ncp and mult, which label the sites, aren't used. Nor are Pop and Lap, the sums of the whole density and its Laplacian, which the cusps spoil.

```
* Integrated atomic properties
# Integrable properties 1 to 4
# Id   cp   ncp   Name  Z   mult     Volume            Pop             Lap          electrons
  1    1    1      B    5   --   6.95422348E+00  2.47769440E+00 -1.91594301E-01  4.86488619E-01
  2    2    1      B    5   --   6.90916472E+00  2.47434330E+00  6.80677076E-02  4.85137301E-01
  3    3    2      B    5   --   7.05134882E+00  2.48394829E+00  1.40127526E-01  4.90633603E-01
  4    4    3      B    5   --   6.92007809E+00  2.48263782E+00 -3.63025153E-02  4.88721169E-01
  5    5    4      B    5   --   7.30112617E+00  2.48407070E+00 -4.73429167E-02  4.94807053E-01
  6    6    4      B    5   --   7.28584148E+00  2.48603528E+00  2.43353131E-01  4.94653139E-01
  7    7    2      B    5   --   7.16792434E+00  2.48603155E+00 -8.56179412E-02  4.93744080E-01
  8    8    3      B    5   --   6.97586454E+00  2.48472744E+00 -8.35888060E-02  4.90161030E-01
  9    9    5      F    9   --   1.16439536E+02  9.87225351E+00  1.78256892E-01  7.85133724E+00
  10   10   5      F    9   --   1.16459914E+02  9.82835081E+00 -1.18760812E+00  7.85107706E+00
  11   11   6      F    9   --   9.22763962E+01  9.86048561E+00  2.18661789E-03  7.84660230E+00
  12   12   7      F    9   --   9.53092616E+01  9.80869254E+00  1.99345620E+00  7.84544712E+00
  13   13   8      F    9   --   1.01135172E+02  9.83800224E+00 -4.17168027E-01  7.84336044E+00
  14   14   9      F    9   --   8.43290863E+01  9.84289680E+00  4.86889509E-02  7.84712197E+00
  15   15   10     F    9   --   9.78543381E+01  9.81936393E+00 -2.69689592E-02  7.84681495E+00
  16   16   11     F    9   --   9.60319350E+01  9.83972547E+00 -1.22096094E-01  7.85064292E+00
  17   17   11     F    9   --   9.59274526E+01  9.91638121E+00  1.25565685E-01  7.85111185E+00
  18   18   12     F    9   --   1.00024661E+02  9.82649395E+00 -1.27101877E-01  7.84482238E+00
  19   19   13     F    9   --   1.05715428E+02  9.85440275E+00 -3.12074716E-01  7.84683946E+00
  20   20   13     F    9   --   1.05297933E+02  9.85108650E+00 -9.52538032E-02  7.84527285E+00
  21   21   14     F    9   --   1.07850309E+02  9.83705439E+00 -1.82179588E-02  7.84838394E+00
  22   22   15     F    9   --   8.52382045E+01  9.78716834E+00  8.45739494E-01  7.81952964E+00
  23   23   16     F    9   --   9.10779332E+01  9.81371071E+00 -5.91261057E-01  7.82984981E+00
  24   24   16     F    9   --   9.05906875E+01  9.82111256E+00  1.73762524E-01  7.82638207E+00
  25   25   17     F    9   --   8.69389925E+01  9.77320160E+00  1.37008608E+00  7.79227326E+00
  26   26   15     F    9   --   8.59207477E+01  9.80911870E+00 -1.66778816E-01  7.82494726E+00
  27   27   14     F    9   --   1.07880739E+02  9.84075161E+00  1.82607128E-01  7.84831578E+00
  28   28   18     F    9   --   9.90561056E+01  9.83631844E+00  4.19367267E-01  7.84423083E+00
  29   29   12     F    9   --   1.00223440E+02  9.85180832E+00 -4.53161524E-02  7.84578779E+00
  30   30   6      F    9   --   9.17859210E+01  9.81350394E+00 -1.11668019E-01  7.84398691E+00
  31   31   7      F    9   --   9.49551256E+01  9.82254019E+00 -6.02489545E-03  7.84262991E+00
  32   32   8      F    9   --   1.01495583E+02  9.83192442E+00 -1.69758768E-01  7.84552999E+00
  33   33   9      F    9   --   8.40829009E+01  9.84880052E+00 -1.42159093E-01  7.84536070E+00
  34   34   10     F    9   --   9.74571982E+01  9.81696975E+00 -3.06009267E-01  7.84522299E+00
  35   35   19     F    9   --   1.10515644E+02  9.90650867E+00 -1.22701013E-01  7.84466358E+00
  36   36   19     F    9   --   1.11014121E+02  9.83441337E+00  1.21904355E-01  7.84689195E+00
  37   37   17     F    9   --   8.69576299E+01  9.75609382E+00 -6.04864258E-01  7.79230898E+00
  38   38   18     F    9   --   9.93026440E+01  9.83916733E+00  1.09560012E-01  7.84565974E+00
  39   39   20     F    9   --   1.01281567E+02  9.72801798E+00 -7.28313762E-01  7.72029077E+00
  40   40   20     F    9   --   1.01383282E+02  9.73501116E+00 -1.18331260E-01  7.72058240E+00
  41   41   21     Na   11  --   5.73348004E+01  1.00690742E+01  8.74735982E-01  6.07733848E+00
  42   42   21     Na   11  --   5.72713950E+01  1.00020388E+01 -5.79509007E-03  6.07741178E+00
  43   43   22     Sb   51  --   1.06413688E+02  4.88003678E+01 -2.23166001E+00  1.26390880E+01
  44   44   22     Sb   51  --   1.06342791E+02  4.87710108E+01  1.20411194E+00  1.26385374E+01
------------------------------------------------------------------------------------------------
  Sum                            3.52573814E+03  4.51963311E+02 -1.63788982E-11  2.92000001E+02
```

critic2 took 15.2 s, reading the grids included, with 16 threads (Intel(R) Xeon(R) Processor @ 2.80GHz).

The basins hold 292.000 of the cell's 292 valence electrons, and fill 522.46 of its 522.46 Å³. An atom's charge is the valence count that the calculation gives it, less the electrons N in its basin. Its radius is that of a sphere of the basin's volume.

| Site | Atoms | Fractional position | Valence | N | Charge (e) | Volume (Å³) | Radius (Å) |
| --- | --- | --- | --- | --- | --- | --- | --- |
| Na | 2 | 0.833 0.746 0.466 | 7 | 6.077 | +0.923 | 8.49 | 1.27 |
| B1 | 2 | 0.683 0.773 0.132 | 3 | 0.486 | +2.514 | 1.03 | 0.63 |
| B2 | 2 | 0.291 0.751 0.740 | 3 | 0.492 | +2.508 | 1.05 | 0.63 |
| B3 | 2 | 0.007 0.153 0.692 | 3 | 0.489 | +2.511 | 1.03 | 0.63 |
| B4 | 2 | 0.060 0.357 0.368 | 3 | 0.495 | +2.505 | 1.08 | 0.64 |
| Sb | 2 | 0.121 0.623 0.999 | 15 | 12.639 | +2.361 | 15.76 | 1.56 |
| F1 | 2 | 0.388 0.998 0.356 | 7 | 7.851 | -0.851 | 17.26 | 1.60 |
| F2 | 2 | 0.047 0.109 0.810 | 7 | 7.845 | -0.845 | 13.64 | 1.48 |
| F3 | 2 | 0.181 0.641 0.775 | 7 | 7.844 | -0.844 | 14.10 | 1.50 |
| F4 | 2 | 0.855 0.042 0.575 | 7 | 7.844 | -0.844 | 15.01 | 1.53 |
| F5 | 2 | 0.436 0.637 0.659 | 7 | 7.846 | -0.846 | 12.48 | 1.44 |
| F6 | 2 | 0.487 0.301 0.641 | 7 | 7.846 | -0.846 | 14.47 | 1.51 |
| F7 | 2 | 0.755 0.814 0.717 | 7 | 7.851 | -0.851 | 14.22 | 1.50 |
| F8 | 2 | 0.431 0.873 0.850 | 7 | 7.845 | -0.845 | 14.84 | 1.52 |
| F9 | 2 | 0.115 0.869 0.396 | 7 | 7.846 | -0.846 | 15.63 | 1.55 |
| F10 | 2 | 0.399 0.428 0.131 | 7 | 7.848 | -0.848 | 15.98 | 1.56 |
| F11 | 2 | 0.466 0.704 0.031 | 7 | 7.822 | -0.822 | 12.68 | 1.45 |
| F12 | 2 | 0.827 0.659 0.080 | 7 | 7.828 | -0.828 | 13.46 | 1.48 |
| F13 | 2 | 0.248 0.718 0.216 | 7 | 7.792 | -0.792 | 12.88 | 1.45 |
| F14 | 2 | 0.573 0.272 0.259 | 7 | 7.845 | -0.845 | 14.70 | 1.52 |
| F15 | 2 | 0.462 0.791 0.448 | 7 | 7.846 | -0.846 | 16.41 | 1.58 |
| F16 | 2 | 0.925 0.352 0.017 | 7 | 7.720 | -0.720 | 15.02 | 1.53 |

For an error bar the charges were found again in r²SCAN with lighter settings: 500 eV, a 2×2×1 mesh, a grid of 90×120×150 points and no rVV10.

```
* Integrated atomic properties
# Integrable properties 1 to 4
# Id   cp   ncp   Name  Z   mult     Volume            Pop             Lap          electrons
  1    1    1      B    5   --   7.04414227E+00  2.48419110E+00 -6.32272957E-01  4.94234488E-01
  2    2    1      B    5   --   6.99631213E+00  2.48323664E+00  1.01655535E-02  4.92853973E-01
  3    3    2      B    5   --   7.12801896E+00  2.50772075E+00 -6.49217762E-02  4.98032226E-01
  4    4    3      B    5   --   7.00536359E+00  2.48495058E+00  1.35632028E-01  4.96196514E-01
  5    5    4      B    5   --   7.39254753E+00  2.49283806E+00  2.99340394E-01  5.02402130E-01
  6    6    4      B    5   --   7.36624580E+00  2.49340303E+00 -2.29324696E-01  5.01965068E-01
  7    7    2      B    5   --   7.25152804E+00  2.49458277E+00  4.30559495E-01  5.00901615E-01
  8    8    3      B    5   --   7.06263108E+00  2.48527671E+00  1.59812326E-01  4.97457792E-01
  9    9    5      F    9   --   1.16361465E+02  9.83118315E+00 -5.62773033E-01  7.84916945E+00
  10   10   5      F    9   --   1.16499528E+02  9.82065878E+00  6.00941456E+00  7.84904439E+00
  11   11   6      F    9   --   9.22533380E+01  9.83618133E+00 -1.49888983E+00  7.84448888E+00
  12   12   7      F    9   --   9.54254672E+01  9.85709948E+00  5.16914030E+00  7.84297270E+00
  13   13   8      F    9   --   1.00913332E+02  1.00015815E+01 -1.25313671E-01  7.84084540E+00
  14   14   9      F    9   --   8.43978019E+01  9.80408562E+00  3.89532237E-01  7.84780094E+00
  15   15   10     F    9   --   9.77189022E+01  1.00110396E+01  3.11912074E-01  7.84385968E+00
  16   16   11     F    9   --   9.59861499E+01  9.83473856E+00  6.65562429E-01  7.84772129E+00
  17   17   11     F    9   --   9.59600817E+01  9.79065414E+00 -3.91151440E-02  7.84855376E+00
  18   18   12     F    9   --   9.97762478E+01  9.83605550E+00 -2.11014195E-01  7.84108490E+00
  19   19   13     F    9   --   1.05619238E+02  9.82303866E+00  2.00702281E+00  7.84389705E+00
  20   20   13     F    9   --   1.05159781E+02  9.81932134E+00  2.02716299E-01  7.84173736E+00
  21   21   14     F    9   --   1.07828705E+02  9.81198332E+00  2.63498957E-01  7.84567613E+00
  22   22   15     F    9   --   8.51741034E+01  9.78345483E+00 -1.49376936E+00  7.81911784E+00
  23   23   16     F    9   --   9.09247595E+01  9.82530384E+00  3.52302058E+00  7.82900871E+00
  24   24   16     F    9   --   9.05013863E+01  9.91276403E+00 -2.52154714E+00  7.82542902E+00
  25   25   17     F    9   --   8.68056301E+01  9.80620825E+00 -5.59750938E+00  7.79371700E+00
  26   26   15     F    9   --   8.59566476E+01  9.77963594E+00 -5.97933391E+00  7.82461448E+00
  27   27   14     F    9   --   1.07817498E+02  9.80973387E+00  5.53557405E-01  7.84558329E+00
  28   28   18     F    9   --   9.92593340E+01  9.81004095E+00 -5.70598625E-02  7.84112848E+00
  29   29   12     F    9   --   1.00073009E+02  9.83363600E+00 -1.17190008E-01  7.84246539E+00
  30   30   6      F    9   --   9.17617203E+01  9.80846190E+00  8.07161561E-01  7.84199271E+00
  31   31   7      F    9   --   9.49899953E+01  9.80923680E+00 -2.30016899E-01  7.84020099E+00
  32   32   8      F    9   --   1.01346226E+02  9.90266389E+00  2.66410964E-01  7.84319106E+00
  33   33   9      F    9   --   8.42344506E+01  9.84667469E+00  1.25568403E-01  7.84603396E+00
  34   34   10     F    9   --   9.73203577E+01  9.97199932E+00 -1.61158852E+00  7.84218744E+00
  35   35   19     F    9   --   1.10429025E+02  9.80590534E+00 -3.82410093E-01  7.84185297E+00
  36   36   19     F    9   --   1.10901721E+02  9.83792030E+00  8.89887320E-02  7.84419526E+00
  37   37   17     F    9   --   8.68584145E+01  9.84569574E+00  5.30500877E-01  7.79381729E+00
  38   38   18     F    9   --   9.95748589E+01  9.84643371E+00  7.17258976E-01  7.84266626E+00
  39   39   20     F    9   --   1.01018115E+02  9.67804320E+00  7.88729398E+00  7.71977804E+00
  40   40   20     F    9   --   1.01298884E+02  9.66990600E+00  6.91985173E+00  7.72028175E+00
  41   41   21     Na   11  --   5.74841132E+01  1.00591321E+01 -9.15617450E-01  6.07825825E+00
  42   42   21     Na   11  --   5.74067540E+01  1.00594414E+01 -7.30288330E-01  6.07833262E+00
  43   43   22     Sb   51  --   1.06525698E+02  5.35711418E+01 -1.52687433E+01  1.26377293E+01
  44   44   22     Sb   51  --   1.06457794E+02  5.35836265E+01  8.28655056E-01  1.26371638E+01
  45    --   --    ??   --  --   2.39876414E-01  1.84489024E-04 -6.99941035E-03  1.84037885E-04
  46    --   --    ??   --  --   2.30937110E-01  1.80210066E-04 -2.68787956E-02  1.79840170E-04
------------------------------------------------------------------------------------------------
  Sum                            3.52573814E+03  4.61861246E+02 -6.04451211E-12  2.92000006E+02
```

critic2 took 4.3 s, reading the grids included, with 16 threads (Intel(R) Xeon(R) Processor).

Then they were found with those settings in the hybrid HSE06.

```
       N       E                     dE             d eps       ncg     rms          rms(c)
DAV:   1    -0.303664526551E+03   -0.30366E+03   -0.33960E+00  2085   0.105E+01    0.102E+00
DAV:   2    -0.303691613108E+03   -0.27087E-01   -0.21450E-01  2550   0.242E+00    0.900E-01
DAV:   3    -0.303684492398E+03    0.71207E-02   -0.12121E-02  2340   0.633E-01    0.600E-01
DAV:   4    -0.303681757699E+03    0.27347E-02   -0.48216E-03  1560   0.410E-01    0.401E-01
DAV:   5    -0.303680832981E+03    0.92472E-03   -0.20502E-03  1260   0.402E-01    0.286E-01
DAV:   6    -0.303680461612E+03    0.37137E-03   -0.10941E-03   960   0.319E-01    0.206E-01
DAV:   7    -0.303680328825E+03    0.13279E-03   -0.94839E-04   900   0.377E-01    0.153E-01
DAV:   8    -0.303680367350E+03   -0.38525E-04   -0.14219E-03  1005   0.333E-01    0.109E-01
DAV:   9    -0.303680405101E+03   -0.37751E-04   -0.60009E-04  1005   0.274E-01    0.835E-02
DAV:  10    -0.303680449482E+03   -0.44381E-04   -0.49668E-04   900   0.273E-01    0.609E-02
DAV:  11    -0.303680479246E+03   -0.29764E-04   -0.28935E-04   840   0.211E-01    0.481E-02
DAV:  12    -0.303680502140E+03   -0.22893E-04   -0.20909E-04   840   0.229E-01    0.357E-02
DAV:  13    -0.303680524313E+03   -0.22173E-04   -0.20113E-04   840   0.188E-01    0.291E-02
DAV:  14    -0.303680541054E+03   -0.16741E-04   -0.15135E-04   840   0.197E-01
   1 F= -.30368054E+03 E0= -.30368054E+03  d E =-.917320E-30
```

```
* Integrated atomic properties
# Integrable properties 1 to 4
# Id   cp   ncp   Name  Z   mult     Volume            Pop             Lap          electrons
  1    1    1      B    5   --   7.24490860E+00  2.50143011E+00 -6.16581982E-01  5.11374512E-01
  2    2    1      B    5   --   7.19418796E+00  2.50027689E+00  1.63061668E-02  5.09796260E-01
  3    3    2      B    5   --   7.31792513E+00  2.52328103E+00 -9.93812808E-02  5.13465898E-01
  4    4    3      B    5   --   7.19313182E+00  2.50146953E+00  1.46600584E-01  5.12574187E-01
  5    5    4      B    5   --   7.58248952E+00  2.50821140E+00  2.96921968E-01  5.17655930E-01
  6    6    4      B    5   --   7.56155911E+00  2.50895253E+00 -2.30378730E-01  5.17395227E-01
  7    7    2      B    5   --   7.43688621E+00  2.51012351E+00  4.40748799E-01  5.16321221E-01
  8    8    3      B    5   --   7.25187936E+00  2.50170894E+00  1.64535263E-01  5.13754455E-01
  9    9    5      F    9   --   1.16415928E+02  9.82766353E+00 -3.92644056E-01  7.84530996E+00
  10   10   5      F    9   --   1.16468499E+02  9.81700135E+00  7.25370874E+00  7.84504242E+00
  11   11   6      F    9   --   9.22860364E+01  9.83519160E+00 -1.41362909E+00  7.84361853E+00
  12   12   7      F    9   --   9.55374280E+01  9.85625379E+00  1.61739823E+00  7.84223242E+00
  13   13   8      F    9   --   1.00751131E+02  9.99718985E+00 -1.56330834E-01  7.83637329E+00
  14   14   9      F    9   --   8.42224989E+01  9.79716107E+00  3.23622910E-01  7.84073318E+00
  15   15   10     F    9   --   9.77246133E+01  1.00071800E+01  1.48714038E-01  7.84002109E+00
  16   16   11     F    9   --   9.59835652E+01  9.83179811E+00  6.62921198E-01  7.84483489E+00
  17   17   11     F    9   --   9.59886356E+01  9.78784235E+00  9.09739406E-02  7.84578565E+00
  18   18   12     F    9   --   9.98324292E+01  9.83322600E+00 -2.17283288E-01  7.83844690E+00
  19   19   13     F    9   --   1.05547521E+02  9.81978371E+00  1.73234907E+00  7.84024224E+00
  20   20   13     F    9   --   1.05032096E+02  9.81575448E+00  2.90094547E-01  7.83777381E+00
  21   21   14     F    9   --   1.07983361E+02  9.81036475E+00  2.04236735E-02  7.84415840E+00
  22   22   15     F    9   --   8.52101885E+01  9.78366323E+00 -1.15665329E+00  7.81946232E+00
  23   23   16     F    9   --   9.08238521E+01  9.82492090E+00  3.22346567E+00  7.82875858E+00
  24   24   16     F    9   --   9.05859435E+01  9.91254346E+00 -2.38609472E+00  7.82538153E+00
  25   25   17     F    9   --   8.68512612E+01  9.80721341E+00 -6.65336311E+00  7.79469737E+00
  26   26   15     F    9   --   8.57551089E+01  9.77960146E+00 -5.72844090E+00  7.82471082E+00
  27   27   14     F    9   --   1.07842604E+02  9.80778254E+00  5.83401690E-01  7.84372795E+00
  28   28   18     F    9   --   9.90239324E+01  9.80596251E+00 -1.99848828E-01  7.83693992E+00
  29   29   12     F    9   --   1.00084943E+02  9.83058398E+00  3.54087964E-02  7.83959369E+00
  30   30   6      F    9   --   9.19042536E+01  9.80778111E+00  6.31295856E-01  7.84141824E+00
  31   31   7      F    9   --   9.50577274E+01  9.80815135E+00 -1.50203061E-01  7.83919675E+00
  32   32   8      F    9   --   1.01258561E+02  9.89854642E+00  2.09180861E-01  7.83896195E+00
  33   33   9      F    9   --   8.40765256E+01  9.83976477E+00  3.51075984E-01  7.83899902E+00
  34   34   10     F    9   --   9.71557917E+01  9.96765383E+00 -1.47844662E+00  7.83784864E+00
  35   35   19     F    9   --   1.10385171E+02  9.80263710E+00 -3.65206940E-01  7.83819836E+00
  36   36   19     F    9   --   1.10928300E+02  9.83469723E+00 -4.24351685E-03  7.84058871E+00
  37   37   17     F    9   --   8.68198338E+01  9.84675493E+00  6.06027452E-01  7.79486660E+00
  38   38   18     F    9   --   9.94566044E+01  9.84227060E+00  4.20761669E-01  7.83840526E+00
  39   39   20     F    9   --   1.01463900E+02  9.68691652E+00  7.70973386E+00  7.72900573E+00
  40   40   20     F    9   --   1.01450311E+02  9.67838165E+00  6.70524706E+00  7.72910682E+00
  41   41   21     Na   11  --   5.76156441E+01  1.00584765E+01 -9.43405055E-01  6.07751109E+00
  42   42   21     Na   11  --   5.75946540E+01  1.00589091E+01 -7.18703825E-01  6.07770585E+00
  43   43   22     Sb   51  --   1.05626595E+02  5.35366324E+01 -1.13706204E+01  1.26039156E+01
  44   44   22     Sb   51  --   1.05571093E+02  5.35493053E+01  7.07529050E-01  1.26035403E+01
  45    --   --    ??   --  --   8.17363297E-02  1.26682591E-04 -1.10832257E-01  1.26989750E-04
  46    --   --    ??   --  --   3.70277558E-02  4.46260402E-05 -5.77559849E-03  4.47747218E-05
  47    --   --    ??   --  --   2.99849995E-01  2.11669819E-04  2.07525574E-02  2.12994942E-04
  48    --   --    ??   --  --   1.47119470E-01  1.12721270E-04  1.16592769E-05  1.13375071E-04
  49    --   --    ??   --  --   7.28924391E-02  5.55274910E-05 -1.11439250E-02  5.58595846E-05
------------------------------------------------------------------------------------------------
  Sum                            3.52573814E+03  4.61861566E+02 -1.03265334E-10  2.92000006E+02
```

The error bar is the root of the sum of the squares of the two changes in each element's mean. It covers the settings and the choice between these two functionals, and not the choice of how to divide space.

| Element | First run (e) | Lighter settings (e) | HSE06 (e) | ± |
| --- | --- | --- | --- | --- |
| Na | +0.923 | +0.922 | +0.922 | 0.001 |
| B | +2.509 | +2.502 | +2.486 | 0.018 |
| Sb | +2.361 | +2.363 | +2.396 | 0.034 |
| F | -0.833 | -0.831 | -0.829 | 0.003 |

Hirshfeld's rule divides space otherwise. It shares the density at each point among the atoms in proportion to their free, neutral densities, and usually gives smaller charges. Here it was applied to the smooth valence density of the first run.

```
* Integrated atomic properties
# Integrable properties 1 to 4
# Id   cp   ncp   Name  Z   mult     Volume            Pop             Lap          electrons
  1    1    1      B    5   --   8.78137432E+01  4.69520205E+00  7.10970814E+00  2.72686992E+00
  2    2    1      B    5   --   8.78138545E+01  4.69323531E+00  7.11177109E+00  2.72687686E+00
  3    3    2      B    5   --   8.51279445E+01  4.68892745E+00  7.00609910E+00  2.71842260E+00
  4    4    3      B    5   --   7.67275634E+01  4.69732866E+00  7.06489573E+00  2.72597966E+00
  5    5    4      B    5   --   9.18347362E+01  4.68125907E+00  6.98953082E+00  2.71486061E+00
  6    6    4      B    5   --   9.18347619E+01  4.68339692E+00  6.99765524E+00  2.71486098E+00
  7    7    2      B    5   --   8.51279956E+01  4.68784489E+00  7.01016410E+00  2.71842679E+00
  8    8    3      B    5   --   7.67275877E+01  4.69795379E+00  7.05150067E+00  2.72597998E+00
  9    9    5      F    9   --   7.61843415E+01  9.17430852E+00 -2.29357701E+00  7.14660316E+00
  10   10   5      F    9   --   7.61843221E+01  9.13066146E+00 -2.29017284E+00  7.14660313E+00
  11   11   6      F    9   --   6.44549770E+01  9.15573605E+00 -2.43235452E+00  7.13555205E+00
  12   12   7      F    9   --   6.57205139E+01  9.10387158E+00 -2.41078260E+00  7.13428650E+00
  13   13   8      F    9   --   6.85015324E+01  9.12917500E+00 -2.37330986E+00  7.12785901E+00
  14   14   9      F    9   --   5.90963468E+01  9.03988536E+00 -2.83078443E+00  7.03829642E+00
  15   15   10     F    9   --   6.73277076E+01  9.11999520E+00 -2.28236466E+00  7.14015003E+00
  16   16   11     F    9   --   6.80313222E+01  9.14240292E+00 -2.28984017E+00  7.14649329E+00
  17   17   11     F    9   --   6.80313261E+01  9.21858940E+00 -2.29872730E+00  7.14649324E+00
  18   18   12     F    9   --   7.17229374E+01  9.14664716E+00 -2.18556611E+00  7.15780955E+00
  19   19   13     F    9   --   7.21586718E+01  9.15769601E+00 -2.26673539E+00  7.14295794E+00
  20   20   13     F    9   --   7.21586988E+01  9.15594322E+00 -2.26861578E+00  7.14295825E+00
  21   21   14     F    9   --   7.21654502E+01  9.14696038E+00 -2.28836009E+00  7.15150296E+00
  22   22   15     F    9   --   6.01548596E+01  9.08459626E+00 -2.58185071E+00  7.11114010E+00
  23   23   16     F    9   --   6.35992878E+01  9.10865871E+00 -2.53461504E+00  7.11892350E+00
  24   24   16     F    9   --   6.35993292E+01  9.11952409E+00 -2.53570881E+00  7.11892432E+00
  25   25   17     F    9   --   6.06212553E+01  9.10360891E+00 -2.57800889E+00  7.11784903E+00
  26   26   15     F    9   --   6.01548455E+01  9.10112687E+00 -2.58439312E+00  7.11113815E+00
  27   27   14     F    9   --   7.21654297E+01  9.15072808E+00 -2.28886089E+00  7.15150249E+00
  28   28   18     F    9   --   6.75161119E+01  9.14126153E+00 -2.29557197E+00  7.14196275E+00
  29   29   12     F    9   --   7.17229278E+01  9.17102513E+00 -2.18769011E+00  7.15780970E+00
  30   30   6      F    9   --   6.44549837E+01  9.11136982E+00 -2.42806051E+00  7.13555238E+00
  31   31   7      F    9   --   6.57205253E+01  9.12052729E+00 -2.41327868E+00  7.13428270E+00
  32   32   8      F    9   --   6.85015418E+01  9.12094923E+00 -2.37318858E+00  7.12785908E+00
  33   33   9      F    9   --   5.90963679E+01  9.04754771E+00 -2.83192944E+00  7.03829684E+00
  34   34   10     F    9   --   6.73277158E+01  9.11915512E+00 -2.28241807E+00  7.14015013E+00
  35   35   19     F    9   --   7.35195495E+01  9.21072499E+00 -2.29345579E+00  7.14199988E+00
  36   36   19     F    9   --   7.35195349E+01  9.13643116E+00 -2.28638834E+00  7.14199994E+00
  37   37   17     F    9   --   6.06212295E+01  9.08646212E+00 -2.57676048E+00  7.11784865E+00
  38   38   18     F    9   --   6.75161100E+01  9.14270131E+00 -2.29558593E+00  7.14196459E+00
  39   39   20     F    9   --   7.10548511E+01  9.22019782E+00 -1.99269691E+00  7.20786813E+00
  40   40   20     F    9   --   7.10548686E+01  9.22690091E+00 -1.99318477E+00  7.20786837E+00
  41   41   21     Na   11  --   1.43858480E+02  1.07432561E+01  3.08810564E+00  6.75225104E+00
  42   42   21     Na   11  --   1.43858491E+02  1.06761444E+01  3.08831962E+00  6.75225118E+00
  43   43   22     Sb   51  --   1.95676828E+02  5.03510992E+01  6.67320619E+00  1.42003598E+01
  44   44   22     Sb   51  --   1.95676678E+02  5.03222942E+01  6.67388148E+00  1.42003549E+01
------------------------------------------------------------------------------------------------
  Sum                            3.52573814E+03  4.51963311E+02 -2.34923192E-11  2.92000001E+02
```

critic2 took 31.8 s, reading the grids included, with 16 threads (Intel(R) Xeon(R) Processor @ 2.80GHz).

| Element | Valence | Mean N | Hirshfeld charge (e) | Bader charge (e) |
| --- | --- | --- | --- | --- |
| Na | 7 | 6.752 | +0.248 | +0.923 |
| B | 3 | 2.722 | +0.278 | +2.509 |
| Sb | 15 | 14.200 | +0.800 | +2.361 |
| F | 7 | 7.135 | -0.135 | -0.833 |

The nominal charges are oxidation states that were assumed with the composition, and not calculated, so they need not be this structure's. Against them the mean Bader charges are Na +0.92 for +1 (92%), B +2.51 for +3 (84%), Sb +2.36 for +3 (79%) and F -0.83 for -1 (83%).

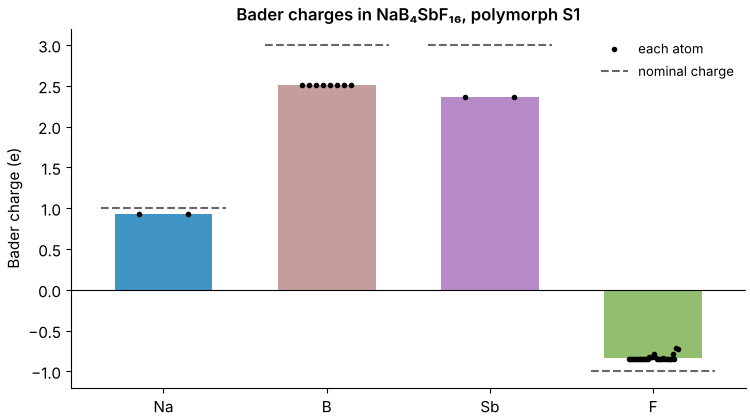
The Bader charge of each atom (dots) and each element's mean (bars), with the assumed nominal charges (dashed).

Neighbours are pairs with no third atom in the sphere that they span, and within 1.2 times either atom's nearest distance, with each distance scaled by the two covalent radii. A contact with under a fifth of the density of the densest one between the same elements is left out, as is one whose line dips twice. Along each pair's straight line the density of all electrons was interpolated, and its least value found. That lies close to the bond critical point of an unbent bond. It is low where closed shells touch, and higher where electrons are shared. Its place divides the distance into two radii.

| Pair | Distance (Å) | In the cell | Least density (e/Å³) | First radius (Å) | Second radius (Å) |
| --- | --- | --- | --- | --- | --- |
| B2–F8 | 1.347 | 2 | 1.352 | 0.44 | 0.90 |
| B4–F9 | 1.354 | 2 | 1.323 | 0.45 | 0.91 |
| B2–F6 | 1.357 | 2 | 1.307 | 0.45 | 0.91 |
| B1–F14 | 1.359 | 2 | 1.297 | 0.45 | 0.91 |
| B3–F7 | 1.360 | 2 | 1.304 | 0.45 | 0.91 |
| B1–F10 | 1.363 | 2 | 1.287 | 0.45 | 0.91 |
| B4–F15 | 1.365 | 2 | 1.280 | 0.45 | 0.91 |
| B4–F1 | 1.370 | 2 | 1.258 | 0.45 | 0.92 |
| B3–F4 | 1.372 | 2 | 1.256 | 0.45 | 0.92 |
| B2–F3 | 1.385 | 2 | 1.198 | 0.46 | 0.93 |
| B3–F2 | 1.389 | 2 | 1.181 | 0.46 | 0.93 |
| B1–F12 | 1.434 | 2 | 1.016 | 0.47 | 0.96 |
| B1–F11 | 1.454 | 2 | 0.950 | 0.48 | 0.97 |
| B3–F5 | 1.520 | 2 | 0.787 | 0.49 | 1.03 |
| B2–F5 | 1.573 | 2 | 0.677 | 0.50 | 1.07 |
| B4–F13 | 1.587 | 2 | 0.639 | 0.51 | 1.08 |
| Sb–F16 | 1.914 | 2 | 0.888 | 0.98 | 0.94 |
| Sb–F13 | 2.068 | 2 | 0.580 | 1.08 | 0.99 |
| Sb–F11 | 2.206 | 2 | 0.421 | 1.14 | 1.07 |
| Sb–F12 | 2.279 | 2 | 0.356 | 1.19 | 1.09 |
| Na–F14 | 2.224 | 2 | 0.137 | 1.05 | 1.18 |
| Na–F6 | 2.243 | 2 | 0.132 | 1.05 | 1.19 |
| Na–F1 | 2.350 | 2 | 0.097 | 1.08 | 1.27 |
| Na–F15 | 2.369 | 2 | 0.096 | 1.09 | 1.28 |
| Na–F4 | 2.384 | 2 | 0.090 | 1.10 | 1.29 |
| Na–F9 | 2.509 | 2 | 0.062 | 1.15 | 1.35 |
| Na–F4 | 2.607 | 2 | 0.052 | 1.20 | 1.41 |

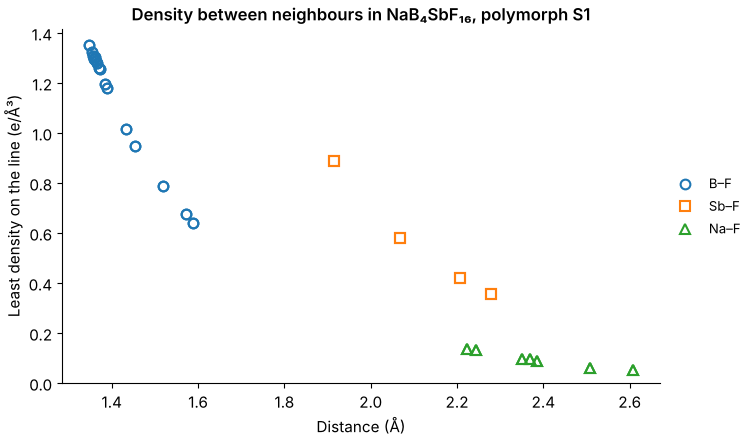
The least electron density on the straight line between each pair of neighbours, against their distance.

This is the density in e/Å³ along the densest contact of each pair of elements, against the share of the way from the first atom to the second.

| Share | B–F, 1.35 Å | Sb–F, 1.91 Å | Na–F, 2.22 Å |
| --- | --- | --- | --- |
| 0.15 | 12.6 | 39.9 | 12.6 |
| 0.20 | 4.41 | 26 | 5.42 |
| 0.25 | 2.04 | 14.7 | 2.26 |
| 0.30 | 1.42 | 7.12 | 0.948 |
| 0.35 | 1.37 | 3.37 | 0.416 |
| 0.40 | 1.52 | 1.75 | 0.207 |
| 0.45 | 1.79 | 1.1 | 0.14 |
| 0.50 | 2.18 | 0.895 | 0.151 |
| 0.55 | 2.71 | 0.933 | 0.226 |
| 0.60 | 3.46 | 1.19 | 0.386 |
| 0.65 | 4.51 | 1.69 | 0.705 |
| 0.70 | 5.95 | 2.55 | 1.33 |
| 0.75 | 7.79 | 3.99 | 2.5 |
| 0.80 | 10 | 6.25 | 4.65 |
| 0.85 | 14.4 | 9.36 | 8.17 |

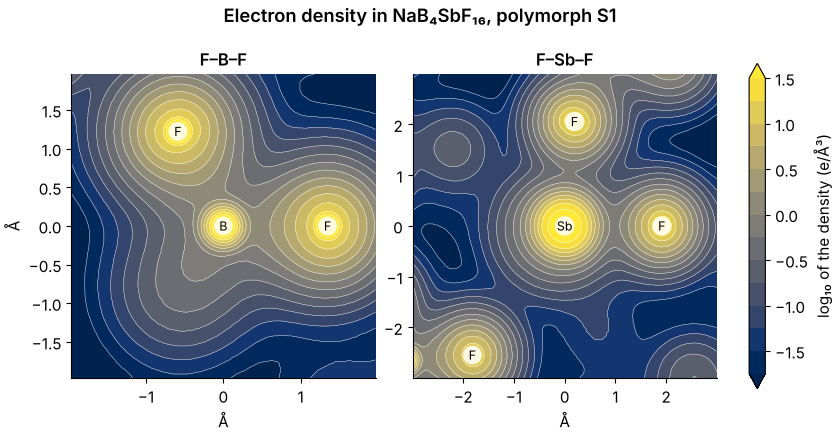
The density of all electrons in planes through F–B–F and F–Sb–F, with contours a quarter of a decade apart. Atoms within 0.35 Å of a plane are labelled.

The electron localisation function, ELF, is near 1 where electrons pair, 0.5 in a uniform gas, and near 0 between closed shells. It was found from the smooth valence orbitals on a grid of 40×54×64 points, so it is only qualitative near a nucleus, and means nothing inside the cores. These are its values along the same lines.

| Share | B–F | Sb–F | Na–F |
| --- | --- | --- | --- |
| 0.25 | 0.39 | 0.03 | 0.32 |
| 0.30 | 0.60 | 0.10 | 0.33 |
| 0.35 | 0.74 | 0.18 | 0.18 |
| 0.40 | 0.82 | 0.25 | 0.06 |
| 0.45 | 0.85 | 0.28 | 0.01 |
| 0.50 | 0.85 | 0.31 | 0.03 |
| 0.55 | 0.85 | 0.42 | 0.26 |
| 0.60 | 0.83 | 0.58 | 0.57 |
| 0.65 | 0.80 | 0.72 | 0.74 |
| 0.70 | 0.74 | 0.79 | 0.82 |
| 0.75 | 0.66 | 0.78 | 0.84 |

| Pair | Mean ELF where the density is least |
| --- | --- |
| B–F | 0.62 |
| Sb–F | 0.22 |
| Na–F | 0.01 |

Only the outer shell of B counts in this ELF, which raises it beside that element even where a bond is ionic. A high value there doesn't show covalent bonding.

Its maxima above 0.6 that lie over 0.45 Å from every nucleus mark bonding pairs, lone pairs, or the closed outer shell of an anion or a cation. One this close to a heavy atom can lie inside its core. In a void with almost no density the function is unreliable. Those over 0.5 Å beyond the nearest atom's covalent radius aren't listed. This is the highest beside each site.

| Nearest site | ELF | Fractional position | Distance (Å) | Next nearest | Its distance (Å) |
| --- | --- | --- | --- | --- | --- |
| F5 | 0.87 | 0.225 0.074 0.625 | 0.54 | B3 | 1.78 |
| F11 | 0.87 | 0.525 0.222 0.984 | 0.56 | B1 | 1.71 |
| F12 | 0.87 | 0.275 0.093 0.062 | 0.57 | B1 | 1.70 |
| F3 | 0.87 | 0.100 0.611 0.734 | 0.56 | B2 | 1.68 |
| F2 | 0.86 | 0.100 0.056 0.812 | 0.57 | B3 | 1.73 |
| F9 | 0.86 | 0.075 0.926 0.391 | 0.56 | B4 | 1.66 |
| F1 | 0.86 | 0.325 0.037 0.344 | 0.54 | B4 | 1.65 |
| F7 | 0.86 | 0.925 0.333 0.672 | 0.55 | B3 | 1.69 |
| F15 | 0.86 | 0.425 0.778 0.484 | 0.55 | B4 | 1.61 |
| F13 | 0.86 | 0.300 0.667 0.219 | 0.56 | B4 | 1.84 |
| F8 | 0.86 | 0.475 0.852 0.891 | 0.53 | B2 | 1.63 |
| F10 | 0.86 | 0.450 0.481 0.172 | 0.53 | B1 | 1.68 |
| F6 | 0.86 | 0.200 0.815 0.609 | 0.55 | B2 | 1.62 |
| F4 | 0.86 | 0.875 0.981 0.547 | 0.54 | B3 | 1.71 |
| F14 | 0.86 | 0.650 0.315 0.281 | 0.55 | B1 | 1.65 |
| F16 | 0.86 | 0.875 0.389 0.047 | 0.54 | Sb | 2.15 |
| B3 | 0.85 | 0.725 0.630 0.750 | 0.69 | F2 | 0.70 |
| Sb | 0.81 | 0.775 0.963 0.922 | 1.37 | F7 | 2.09 |

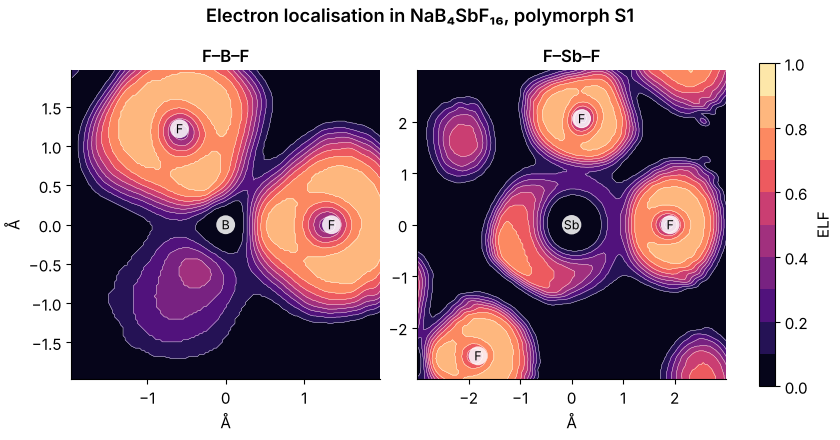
The electron localisation function of the valence electrons in planes through F–B–F and F–Sb–F. Atoms within 0.35 Å of a plane are labelled, and values inside their cores mean nothing. Any specks or ragged edges where the density is low are numerical noise.

VASP averages an electron's electrostatic energy in the smooth density over a small sphere round each nucleus. Between atoms of one element, a lower energy tends to bind the core electrons more tightly. It isn't a core level, which also feels exchange and correlation, and the true shape of the atom's own shells inside its sphere. So calculated core levels can split by more or less. These are VASP's values in eV, with the atoms in order of atomic number.

```
 average (electrostatic) potential at core
       1 -34.2440       2 -34.2439       3 -34.2467       4 -34.3058       5 -33.9221
       6 -33.9218       7 -34.2467       8 -34.3058       9-121.5848      10-121.5848
      11-122.1829      12-122.0835      13-121.9412      14-123.0130      15-121.8249
      16-121.7670      17-121.7670      18-121.6717      19-121.4128      20-121.4128
      21-121.7633      22-122.6315      23-122.4886      24-122.4886      25-122.4171
      26-122.6315      27-121.7633      28-121.7709      29-121.6717      30-122.1829
      31-122.0835      32-121.9412      33-123.0130      34-121.8249      35-121.5282
      36-121.5282      37-122.4171      38-121.7709      39-121.7300      40-121.7300
      41 -51.1897      42 -51.1900      43 -92.8102      44 -92.8102
```

| Site | Energy at the core (eV) | Below the element's mean (eV) | Madelung potential of the Bader charges (V) | Of the nominal charges (V) |
| --- | --- | --- | --- | --- |
| Na | -51.190 | 0.00 | -11.51 | -13.19 |
| B1 | -34.244 | +0.06 | -31.44 | -37.65 |
| B2 | -34.247 | +0.07 | -29.92 | -35.40 |
| B3 | -34.306 | +0.13 | -30.15 | -35.70 |
| B4 | -33.922 | -0.26 | -31.80 | -38.25 |
| Sb | -92.810 | 0.00 | -20.46 | -25.94 |
| F1 | -121.585 | -0.40 | +13.15 | +15.26 |
| F2 | -122.183 | +0.19 | +15.20 | +18.42 |
| F3 | -122.084 | +0.10 | +15.01 | +18.23 |
| F4 | -121.941 | -0.05 | +13.55 | +16.01 |
| F5 | -123.013 | +1.02 | +17.06 | +20.55 |
| F6 | -121.825 | -0.16 | +14.53 | +17.33 |
| F7 | -121.767 | -0.22 | +14.87 | +17.87 |
| F8 | -121.672 | -0.32 | +14.97 | +18.12 |
| F9 | -121.413 | -0.58 | +12.97 | +15.19 |
| F10 | -121.763 | -0.22 | +13.86 | +16.35 |
| F11 | -122.632 | +0.64 | +14.07 | +17.13 |
| F12 | -122.489 | +0.50 | +13.82 | +16.55 |
| F13 | -122.417 | +0.43 | +12.28 | +15.10 |
| F14 | -121.771 | -0.22 | +13.29 | +15.42 |
| F15 | -121.528 | -0.46 | +13.09 | +15.35 |
| F16 | -121.730 | -0.26 | +9.13 | +12.31 |

The Madelung potentials are Ewald sums over point charges at the other nuclei. A higher one binds electrons more tightly, but it leaves out the atom's own charge and the shapes of its neighbours, so it need not follow small shifts. Their energy, E = ½ Σ qV, is -12.57 eV per atom with the Bader charges and -18.12 with the nominal ones.

## Thermal expansion and heat capacity of polymorph S1

The phonons here are calculated in the learned interatomic potential that was used for the structure search.

A harmonic crystal doesn't expand. A real one does because its frequencies change with strain, so that straining it can lower the phonons' free energy at the cost of some elastic energy. Two routes are taken. The first expands to first order about the static structure, which gives every direction. The second finds the least of the free energy over several volumes, which also gives the bulk modulus against temperature, but it keeps the static shape of the cell at each volume. Neither includes the change of frequency that the phonons' own amplitudes bring.

### Polymorph S1

The structure (Cc, 44 atoms) was taken from DFT and relaxed again in the learned potential, since phonons need a structure at rest in the forces that are used. Its volume went from 11.874 to 12.249 Å³ per atom, a change of 3.2%, and the furthest that an atom moved within the cell was 0.187 Å. The conventional cell is then a = 20.743, b = 6.435 and c = 8.665 Å, with α = 90.0°, β = 111.3° and γ = 90.0°.

The force constants come from moving each of the 44 atoms of the primitive cell by ±0.02 Å along three axes, in a supercell of 3344 atoms. On a mesh of 10×6×6 wave vectors, which avoids Γ, the frequencies reach 40.30 THz and average 13.11 THz. As interpolated, the lowest is imaginary, at 0.20i THz, and the 0.01% of the modes that are imaginary or under 0.1 THz are left out of every sum.

The softest interpolated modes were calculated again in supercells that hold their wave vectors, which are given in the conventional cell's reciprocal axes.

| q | Atoms in the supercell | Lowest mode as interpolated (THz) | Calculated directly (THz) |
| --- | --- | --- | --- |
| (−1/4, 0, −1/8) | 352 | 0.31i | 0.36 |

The mesh's modes are spread as follows, per atom of the crystal. Each mode is divided among the elements by their shares of its kinetic energy.

| Frequency (THz) | All | B | F | Na | Sb |
| --- | --- | --- | --- | --- | --- |
| 0.00 to 1.34 | 0.1000 | 0.0064 | 0.0732 | 0.0047 | 0.0157 |
| 1.34 to 2.69 | 0.4015 | 0.0234 | 0.3240 | 0.0132 | 0.0410 |
| 2.69 to 4.03 | 0.3612 | 0.0161 | 0.2874 | 0.0273 | 0.0304 |
| 4.03 to 5.37 | 0.2405 | 0.0083 | 0.1648 | 0.0496 | 0.0179 |
| 5.37 to 6.72 | 0.1597 | 0.0038 | 0.1115 | 0.0291 | 0.0153 |
| 6.72 to 8.06 | 0.0582 | 0.0019 | 0.0388 | 0.0099 | 0.0076 |
| 8.06 to 9.40 | 0.1330 | 0.0060 | 0.1256 | 0.0011 | 0.0003 |
| 9.40 to 10.75 | 0.1364 | 0.0004 | 0.1355 | 0.0002 | 0.0003 |
| 10.75 to 12.09 | 0.0909 | 0.0003 | 0.0904 | 0.0001 | 0.0001 |
| 12.09 to 13.43 | 0.0455 | 0.0012 | 0.0443 | 0.0000 | 0.0000 |
| 13.43 to 14.78 | 0.0886 | 0.0108 | 0.0774 | 0.0002 | 0.0001 |
| 14.78 to 16.12 | 0.2750 | 0.0243 | 0.2501 | 0.0004 | 0.0002 |
| 16.12 to 17.46 | 0.1472 | 0.0200 | 0.1269 | 0.0001 | 0.0002 |
| 17.46 to 18.81 | 0.0414 | 0.0140 | 0.0252 | 0.0001 | 0.0021 |
| 18.81 to 20.15 | 0.0830 | 0.0288 | 0.0497 | 0.0001 | 0.0043 |
| 20.15 to 21.50 | 0.0011 | 0.0006 | 0.0006 | 0.0000 | 0.0000 |
| 21.50 to 22.84 | 0.0455 | 0.0108 | 0.0346 | 0.0000 | 0.0000 |
| 22.84 to 24.18 | 0.0455 | 0.0055 | 0.0398 | 0.0000 | 0.0001 |
| 24.18 to 25.53 | 0.0455 | 0.0057 | 0.0398 | 0.0000 | 0.0000 |
| 25.53 to 26.87 | 0.0596 | 0.0251 | 0.0342 | 0.0000 | 0.0003 |
| 26.87 to 28.21 | 0.0256 | 0.0180 | 0.0075 | 0.0000 | 0.0001 |
| 28.21 to 29.56 | 0.0457 | 0.0311 | 0.0146 | 0.0000 | 0.0000 |
| 29.56 to 30.90 | 0.0054 | 0.0036 | 0.0018 | 0.0000 | 0.0000 |
| 32.24 to 33.59 | 0.0455 | 0.0333 | 0.0121 | 0.0000 | 0.0001 |
| 33.59 to 34.93 | 0.0335 | 0.0259 | 0.0076 | 0.0000 | 0.0000 |
| 34.93 to 36.27 | 0.0574 | 0.0445 | 0.0129 | 0.0000 | 0.0000 |
| 36.27 to 37.62 | 0.1223 | 0.0945 | 0.0278 | 0.0000 | 0.0000 |
| 37.62 to 38.96 | 0.0597 | 0.0462 | 0.0135 | 0.0000 | 0.0000 |
| 38.96 to 40.30 | 0.0452 | 0.0350 | 0.0101 | 0.0000 | 0.0000 |

#### Heat capacity and entropy

With x = hν/kT, a mode adds k·x²eˣ/(eˣ − 1)² to the heat capacity, k[x/(eˣ − 1) − ln(1 − e⁻ˣ)] to the entropy, and hν/2 + kT ln(1 − e⁻ˣ) to the free energy. These are averaged over the mesh, and given per atom. The mean square frequency is 299.19 THz², which corresponds to a Debye temperature of (h/k)·√(5⟨ν²⟩/3) = 1072 K.

| T (K) | Free energy (meV) | Energy (meV) | Entropy (k) | Cv (k) | Cv (J/(g K)) |
| --- | --- | --- | --- | --- | --- |
| 0 | 81.33 | 81.33 | 0.0000 | 0.0000 | 0.0000 |
| 30 | 81.21 | 81.60 | 0.1505 | 0.3209 | 0.1193 |
| 40 | 81.03 | 81.95 | 0.2658 | 0.4854 | 0.1805 |
| 50 | 80.75 | 82.43 | 0.3900 | 0.6298 | 0.2342 |
| 75 | 79.57 | 84.11 | 0.7019 | 0.9116 | 0.3390 |
| 100 | 77.74 | 86.31 | 0.9944 | 1.1247 | 0.4182 |
| 125 | 75.31 | 88.93 | 1.2650 | 1.3029 | 0.4844 |
| 150 | 72.31 | 91.91 | 1.5167 | 1.4591 | 0.5425 |
| 200 | 64.77 | 98.78 | 1.9738 | 1.7211 | 0.6399 |
| 250 | 55.37 | 106.66 | 2.3811 | 1.9296 | 0.7175 |
| 300 | 44.31 | 115.35 | 2.7483 | 2.0977 | 0.7800 |
| 350 | 31.73 | 124.70 | 3.0823 | 2.2345 | 0.8308 |
| 400 | 17.78 | 134.57 | 3.3882 | 2.3465 | 0.8724 |
| 450 | 2.57 | 144.89 | 3.6701 | 2.4385 | 0.9067 |
| 500 | −13.81 | 155.56 | 3.9310 | 2.5144 | 0.9349 |
| 600 | −49.76 | 177.76 | 4.4003 | 2.6297 | 0.9777 |
| 700 | −89.48 | 200.79 | 4.8121 | 2.7106 | 1.0078 |
| 800 | −132.56 | 224.41 | 5.1781 | 2.7688 | 1.0295 |
| 900 | −178.62 | 248.46 | 5.5068 | 2.8116 | 1.0454 |
| 1000 | −227.38 | 272.84 | 5.8047 | 2.8439 | 1.0574 |

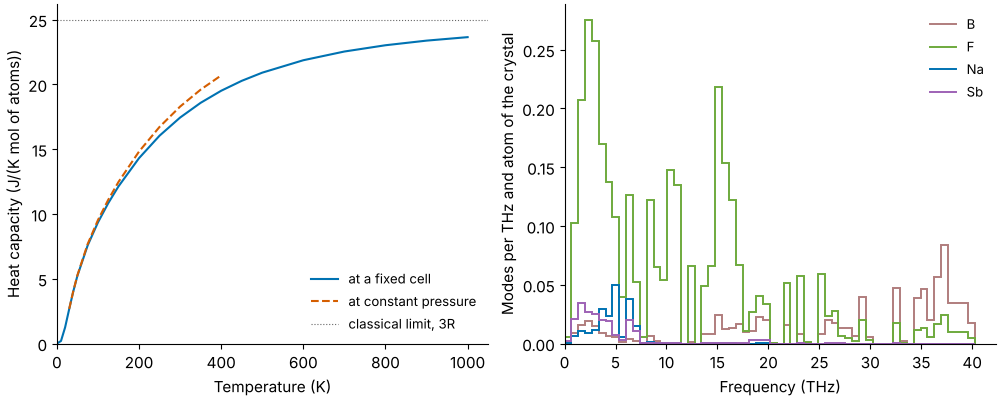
The lattice's heat capacity in S1 (left), and the density of the phonons from which it comes, divided among the elements by their shares of each mode's kinetic energy (right). The curve at constant pressure ends before the strain from warming passes 1.7% in the mean or 3% in one direction.

#### Stiffness

The cell was strained by ±0.6% in each of the six Voigt directions, with shears as engineering strains, and its atoms were relaxed each time. x, y and z are the Cartesian axes in which the conventional cell's unit vectors are a = (−1.000, 0.000, 0.000), b = (0.000, 1.000, 0.000), c = (0.363, 0.000, −0.932). Stresses are in GPa, and positive in tension.

| Strain | xx | yy | zz | yz | xz | xy | Energy (meV/atom) | Largest shift (Å) |
| --- | --- | --- | --- | --- | --- | --- | --- | --- |
| +xx | 0.192 | 0.029 | 0.039 | 0.000 | 0.017 | 0.000 | 0.048 | 0.040 |
| −xx | −0.206 | −0.037 | −0.043 | 0.000 | −0.017 | 0.000 | 0.050 | 0.040 |
| +yy | 0.030 | 0.416 | 0.038 | 0.000 | −0.004 | 0.000 | 0.100 | 0.023 |
| −yy | −0.037 | −0.446 | −0.040 | 0.000 | 0.002 | 0.000 | 0.105 | 0.023 |
| +zz | 0.038 | 0.036 | 0.189 | 0.000 | −0.005 | 0.000 | 0.048 | 0.017 |
| −zz | −0.044 | −0.042 | −0.208 | 0.000 | 0.006 | 0.000 | 0.051 | 0.017 |
| +yz | −0.001 | −0.001 | −0.001 | 0.034 | 0.000 | −0.005 | 0.008 | 0.029 |
| −yz | −0.001 | −0.001 | −0.001 | −0.034 | 0.000 | 0.005 | 0.008 | 0.030 |
| +xz | 0.017 | −0.003 | −0.007 | 0.000 | 0.050 | 0.000 | 0.015 | 0.009 |
| −xz | −0.018 | 0.002 | 0.004 | 0.000 | −0.050 | 0.000 | 0.015 | 0.010 |
| +xy | −0.002 | −0.002 | 0.000 | −0.004 | 0.000 | 0.083 | 0.023 | 0.012 |
| −xy | −0.002 | −0.002 | 0.000 | 0.004 | 0.000 | −0.083 | 0.023 | 0.012 |

Each column of the stiffness is the difference between two such stresses over 0.012. So C₁₁ = (0.192 − (−0.206))/0.012 = 33.2 GPa. Making the matrix symmetric and giving it the relaxed structure's symmetry changes no entry by more than 0.1 GPa.

| C (GPa) | xx | yy | zz | yz | xz | xy |
| --- | --- | --- | --- | --- | --- | --- |
| xx | 33.2 | 5.5 | 6.8 | 0.0 | 2.9 | 0.0 |
| yy | 5.5 | 71.8 | 6.5 | 0.0 | −0.4 | 0.0 |
| zz | 6.8 | 6.5 | 33.1 | 0.0 | −0.9 | 0.0 |
| yz | 0.0 | 0.0 | 0.0 | 5.7 | 0.0 | −0.7 |
| xz | 2.9 | −0.4 | −0.9 | 0.0 | 8.3 | 0.0 |
| xy | 0.0 | 0.0 | 0.0 | −0.7 | 0.0 | 13.9 |

Its least eigenvalue is 5.7 GPa, so it resists every strain. Its inverse is the compliance S, and one over the sum of S's upper left nine entries is the static bulk modulus under even pressure, 17.5 GPa.

#### Grüneisen parameters

The force constants were calculated again in each of the twelve strained cells. A mode with eigenvector e and angular frequency ω then has γᵢ = −⟨e|∂D/∂εᵢ|e⟩/(2ω²) = −∂ln ω/∂εᵢ, where D is the dynamical matrix, and its volume parameter is the mean of γ along x, y and z. The optical modes at Γ are these. Each tensor is given the relaxed structure's symmetry, since a supercell can have less. Modes within 0.005 THz share their mean. No separate long-range electric term is added to the phonons, so the splitting of longitudinal from transverse optical modes is missing at Γ and rough near it.

| Mode | THz | Mostly | γ xx | γ yy | γ zz | γ volume |
| --- | --- | --- | --- | --- | --- | --- |
| 4 | 0.67 | F 86% | 7.46 | 4.31 | 0.14 | 3.97 |
| 5 | 1.14 | F 75% | 5.13 | 5.65 | 1.92 | 4.23 |
| 6 | 1.22 | F 60% | 1.54 | 2.25 | 1.21 | 1.67 |
| 7 | 1.30 | F 72% | 5.48 | 0.15 | 2.81 | 2.82 |
| 8 | 1.43 | F 70% | 2.86 | 1.51 | 1.68 | 2.02 |
| 9 | 1.56 | F 82% | 5.28 | 3.67 | 4.10 | 4.35 |
| 10 | 1.62 | F 69% | 4.22 | 3.60 | 2.14 | 3.32 |
| 11 | 1.73 | F 74% | 1.07 | 1.98 | 2.41 | 1.82 |
| 12 | 1.89 | F 82% | 3.98 | 3.29 | 0.79 | 2.68 |
| 13 | 1.91 | F 84% | 4.67 | 4.46 | 1.00 | 3.38 |
| 14 | 1.91 | F 77% | 4.67 | 4.46 | 1.00 | 3.38 |
| 15 | 2.05 | F 89% | 2.81 | 0.05 | 2.15 | 1.67 |
| 16 | 2.16 | F 92% | 1.42 | 2.50 | 2.41 | 2.11 |
| 17 | 2.20 | F 80% | 2.78 | 5.69 | 0.87 | 3.11 |
| 18 | 2.33 | F 82% | 1.95 | 2.47 | 0.29 | 1.57 |
| 19 | 2.34 | F 88% | 4.08 | 3.90 | 0.53 | 2.83 |
| 20 | 2.55 | F 87% | 0.40 | 2.74 | 1.41 | 1.52 |
| 21 | 2.68 | F 85% | 1.69 | 2.28 | 1.23 | 1.73 |
| 22 | 2.71 | F 84% | 1.28 | 2.19 | 3.08 | 2.18 |
| 23 | 2.72 | F 87% | 2.33 | 3.10 | 3.94 | 3.13 |
| 24 | 2.74 | F 88% | 1.13 | 2.93 | 1.81 | 1.96 |
| 25 | 2.82 | F 84% | 0.69 | 3.40 | 1.36 | 1.82 |
| 26 | 2.97 | F 87% | 1.02 | 2.47 | 1.64 | 1.71 |
| 27 | 2.98 | F 88% | 0.84 | 3.19 | 1.60 | 1.88 |
| 28 | 3.05 | F 89% | 1.71 | 4.61 | 1.88 | 2.73 |
| 29 | 3.10 | F 73% | 1.58 | 1.48 | 3.06 | 2.04 |
| 30 | 3.15 | F 82% | 0.54 | 1.96 | 0.94 | 1.15 |
| 31 | 3.36 | F 78% | 1.71 | 2.80 | 1.34 | 1.95 |
| 32 | 3.41 | F 73% | −0.40 | 5.46 | 0.66 | 1.91 |
| 33 | 3.42 | F 94% | 1.97 | 3.34 | 0.97 | 2.09 |
| 34 | 3.60 | F 81% | 1.05 | 4.14 | 1.12 | 2.10 |
| 35 | 3.64 | F 52% | 0.55 | 2.54 | 1.45 | 1.51 |
| 36 | 3.76 | Na 51% | −0.81 | 4.34 | 0.83 | 1.45 |
| 37 | 3.79 | F 85% | 1.71 | 1.88 | 0.84 | 1.48 |
| 38 | 3.86 | F 83% | 1.12 | 1.78 | 1.30 | 1.40 |
| 39 | 4.13 | F 91% | 0.54 | 2.68 | 0.67 | 1.30 |
| 40 | 4.20 | F 75% | 0.76 | 0.88 | 1.89 | 1.18 |
| 41 | 4.23 | F 70% | 0.23 | 2.58 | 0.86 | 1.22 |
| 42 | 4.28 | F 85% | 0.86 | 2.18 | 1.86 | 1.63 |
| 43 | 4.42 | F 88% | 0.39 | 2.66 | 0.41 | 1.15 |
| 44 | 4.50 | F 82% | 0.56 | 1.52 | 0.51 | 0.86 |
| 45 | 4.79 | F 48% | −1.02 | 0.35 | 2.94 | 0.76 |
| 46 | 4.88 | F 58% | 1.08 | 1.76 | 2.13 | 1.66 |
| 47 | 4.91 | F 58% | 0.59 | 2.82 | 0.64 | 1.35 |
| 48 | 5.20 | Na 51% | 0.17 | 1.76 | 2.76 | 1.56 |
| 49 | 5.28 | F 93% | 0.38 | 2.12 | 0.43 | 0.97 |
| 50 | 5.29 | F 89% | 0.38 | 2.12 | 0.43 | 0.97 |
| 51 | 6.18 | F 47% | 2.27 | 0.21 | −0.10 | 0.79 |
| 52 | 6.23 | F 89% | 1.56 | 0.23 | −0.06 | 0.58 |
| 53 | 6.36 | Na 51% | 2.97 | 0.69 | −0.08 | 1.20 |
| 54 | 6.40 | F 83% | 1.63 | 0.33 | 0.22 | 0.73 |
| 55 | 6.58 | F 63% | 1.53 | 1.45 | 0.68 | 1.22 |
| 56 | 6.60 | F 94% | −0.05 | 2.19 | 0.66 | 0.93 |
| 57 | 6.70 | F 74% | 0.93 | 2.01 | 0.47 | 1.14 |
| 58 | 6.92 | F 46% | 1.48 | 0.58 | 0.08 | 0.72 |
| 59 | 8.04 | F 95% | 0.36 | 0.44 | 0.01 | 0.27 |
| 60 | 8.10 | F 95% | 0.34 | 0.38 | 0.13 | 0.28 |
| 61 | 8.43 | F 94% | 0.47 | 1.09 | −0.08 | 0.49 |
| 62 | 8.45 | F 94% | 0.42 | 1.13 | 0.02 | 0.52 |
| 63 | 8.79 | F 96% | 0.19 | 0.64 | 0.11 | 0.31 |
| 64 | 8.84 | F 96% | 0.37 | 0.87 | 0.19 | 0.48 |
| 65 | 10.04 | F 99% | 0.30 | 0.48 | 0.08 | 0.29 |
| 66 | 10.13 | F 99% | 0.14 | 0.42 | 0.24 | 0.27 |
| 67 | 10.22 | F 99% | 0.03 | 0.46 | 0.34 | 0.28 |
| 68 | 10.35 | F 99% | 0.21 | 0.37 | 0.37 | 0.32 |
| 69 | 10.41 | F 99% | 0.34 | 0.79 | 0.06 | 0.40 |
| 70 | 10.47 | F 100% | 0.32 | 0.63 | 0.14 | 0.37 |
| 71 | 11.03 | F 99% | 0.22 | 0.58 | 0.14 | 0.31 |
| 72 | 11.13 | F 99% | 0.31 | 0.55 | 0.16 | 0.34 |
| 73 | 11.23 | F 100% | 0.35 | 0.55 | 0.12 | 0.34 |
| 74 | 11.24 | F 100% | 0.45 | 0.52 | 0.15 | 0.37 |
| 75 | 12.54 | F 97% | 0.18 | 0.12 | 0.17 | 0.16 |
| 76 | 12.57 | F 97% | 0.19 | 0.17 | 0.21 | 0.19 |
| 77 | 13.88 | F 85% | 0.01 | 1.25 | 0.92 | 0.73 |
| 78 | 14.11 | F 88% | 0.15 | 0.43 | 0.38 | 0.32 |
| 79 | 14.17 | F 89% | 0.26 | 0.05 | 0.13 | 0.15 |
| 80 | 14.50 | F 89% | −0.01 | 0.68 | 0.65 | 0.44 |
| 81 | 14.98 | F 90% | 0.09 | 0.19 | 0.07 | 0.12 |
| 82 | 14.99 | F 90% | 0.14 | 0.16 | 0.06 | 0.12 |
| 83 | 15.02 | F 90% | 0.15 | 0.21 | 0.08 | 0.15 |
| 84 | 15.03 | F 89% | 0.17 | 0.21 | 0.07 | 0.15 |
| 85 | 15.25 | F 90% | 0.11 | 0.26 | 0.22 | 0.20 |
| 86 | 15.26 | F 91% | 0.05 | 0.25 | 0.17 | 0.16 |
| 87 | 15.35 | F 91% | 0.04 | 0.37 | 0.19 | 0.20 |
| 88 | 15.39 | F 90% | 0.10 | 0.34 | 0.17 | 0.20 |
| 89 | 15.59 | F 97% | 0.32 | 0.16 | 0.21 | 0.23 |
| 90 | 15.62 | F 95% | 0.39 | 0.17 | 0.19 | 0.25 |
| 91 | 15.81 | F 91% | 0.18 | 0.33 | 0.01 | 0.17 |
| 92 | 15.90 | F 92% | 0.16 | 0.35 | 0.08 | 0.20 |
| 93 | 16.31 | F 89% | −0.01 | 0.64 | 0.05 | 0.23 |
| 94 | 16.32 | F 89% | −0.04 | 0.58 | −0.02 | 0.17 |
| 95 | 16.61 | F 54% | 0.27 | 0.21 | 0.03 | 0.17 |
| 96 | 16.66 | F 75% | 0.17 | 0.20 | 0.09 | 0.16 |
| 97 | 16.79 | F 66% | 0.23 | 0.32 | 0.05 | 0.20 |
| 98 | 16.88 | F 50% | 0.25 | 0.31 | 0.10 | 0.22 |
| 99 | 17.32 | F 98% | 0.21 | 0.43 | 0.01 | 0.22 |
| 100 | 17.40 | F 94% | 0.35 | 0.71 | 0.10 | 0.39 |
| 101 | 18.26 | F 87% | −0.27 | −0.73 | −0.73 | −0.58 |
| 102 | 19.17 | F 58% | 0.02 | 0.10 | 0.05 | 0.06 |
| 103 | 19.46 | B 50% | −0.09 | 0.33 | 0.17 | 0.14 |
| 104 | 19.55 | F 76% | −0.10 | −0.03 | −0.07 | −0.07 |
| 105 | 21.56 | F 76% | 0.21 | 0.31 | 0.16 | 0.22 |
| 106 | 21.60 | F 77% | 0.13 | 0.23 | 0.11 | 0.15 |
| 107 | 23.38 | F 87% | 0.10 | 1.04 | 0.03 | 0.39 |
| 108 | 23.39 | F 86% | 0.13 | 1.12 | 0.04 | 0.43 |
| 109 | 25.11 | F 91% | 0.12 | 0.04 | 0.11 | 0.09 |
| 110 | 25.11 | F 91% | 0.12 | 0.04 | 0.11 | 0.09 |
| 111 | 26.07 | B 81% | 0.27 | −0.31 | 0.40 | 0.12 |
| 112 | 26.12 | B 82% | 0.26 | −0.23 | 0.43 | 0.15 |
| 113 | 26.35 | F 75% | 0.01 | 0.12 | 0.09 | 0.07 |
| 114 | 26.46 | F 73% | −0.04 | 0.13 | 0.10 | 0.06 |
| 115 | 29.33 | B 67% | 0.19 | 0.21 | 0.10 | 0.17 |
| 116 | 29.55 | B 66% | 0.22 | 0.22 | 0.15 | 0.20 |
| 117 | 32.46 | B 74% | 0.03 | 0.05 | 0.09 | 0.06 |
| 118 | 32.72 | B 73% | 0.06 | −0.04 | 0.14 | 0.05 |
| 119 | 34.56 | B 77% | 0.27 | 0.41 | 0.19 | 0.29 |
| 120 | 34.63 | B 78% | 0.16 | −0.01 | 0.09 | 0.08 |
| 121 | 35.14 | B 78% | −0.03 | −0.23 | −0.02 | −0.10 |
| 122 | 35.74 | B 77% | 0.04 | 0.10 | 0.03 | 0.06 |
| 123 | 36.44 | B 77% | 0.09 | −0.22 | −0.13 | −0.09 |
| 124 | 36.80 | B 77% | −0.26 | 0.05 | −0.17 | −0.13 |
| 125 | 37.02 | B 78% | −0.04 | −0.06 | −0.08 | −0.06 |
| 126 | 37.12 | B 77% | 0.04 | 0.16 | −0.06 | 0.05 |
| 127 | 37.55 | B 77% | 0.22 | −0.14 | −0.03 | 0.02 |
| 128 | 37.56 | B 77% | 0.17 | 0.04 | 0.01 | 0.07 |
| 129 | 37.89 | B 77% | 0.17 | 0.11 | 0.00 | 0.09 |
| 130 | 38.56 | B 77% | −0.15 | 0.04 | −0.09 | −0.07 |
| 131 | 38.90 | B 78% | 0.12 | 0.03 | −0.02 | 0.04 |
| 132 | 39.50 | B 78% | 0.07 | 0.05 | 0.07 | 0.06 |

Over the whole mesh, with the branches numbered by frequency at each wave vector:

| Branch | Range (THz) | Mean γ | Its standard deviation | Heat capacity at 300 K (k) | Mostly |
| --- | --- | --- | --- | --- | --- |
| 1 | 0.20i to 1.07 | 3.12 | 1.86 | 0.982 | F 74% |
| 2 | 0.17 to 1.29 | 2.65 | 2.25 | 0.998 | F 72% |
| 3 | 0.39 to 1.42 | 2.46 | 0.89 | 0.997 | F 75% |
| 4 | 0.69 to 1.46 | 2.79 | 0.66 | 0.997 | F 74% |
| 5 | 1.09 to 1.54 | 2.44 | 0.65 | 0.996 | F 74% |
| 6 | 1.14 to 1.61 | 2.44 | 0.57 | 0.996 | F 76% |
| 7 | 1.26 to 1.67 | 2.26 | 0.65 | 0.995 | F 78% |
| 8 | 1.38 to 1.77 | 2.19 | 0.61 | 0.994 | F 78% |
| 9 | 1.52 to 1.83 | 2.08 | 0.63 | 0.994 | F 76% |
| 10 | 1.62 to 1.90 | 2.03 | 0.44 | 0.993 | F 77% |
| 11 | 1.68 to 2.02 | 1.98 | 0.36 | 0.993 | F 77% |
| 12 | 1.79 to 2.06 | 2.36 | 0.48 | 0.992 | F 78% |
| 13 | 1.89 to 2.19 | 2.23 | 0.36 | 0.991 | F 80% |
| 14 | 1.94 to 2.24 | 2.19 | 0.41 | 0.991 | F 79% |
| 15 | 2.02 to 2.36 | 2.19 | 0.36 | 0.990 | F 82% |
| 16 | 2.10 to 2.39 | 2.15 | 0.29 | 0.989 | F 84% |
| 17 | 2.13 to 2.44 | 2.09 | 0.36 | 0.989 | F 84% |
| 18 | 2.18 to 2.48 | 2.07 | 0.33 | 0.988 | F 84% |
| 19 | 2.31 to 2.53 | 2.03 | 0.37 | 0.987 | F 85% |
| 20 | 2.39 to 2.62 | 2.00 | 0.33 | 0.987 | F 85% |
| 21 | 2.51 to 2.71 | 2.03 | 0.24 | 0.986 | F 85% |
| 22 | 2.58 to 2.73 | 2.04 | 0.26 | 0.985 | F 85% |
| 23 | 2.64 to 2.80 | 1.98 | 0.21 | 0.984 | F 85% |
| 24 | 2.70 to 2.85 | 1.88 | 0.21 | 0.984 | F 85% |
| 25 | 2.78 to 2.96 | 1.80 | 0.23 | 0.983 | F 85% |
| 26 | 2.82 to 2.99 | 1.85 | 0.16 | 0.982 | F 82% |
| 27 | 2.92 to 3.07 | 1.78 | 0.22 | 0.981 | F 82% |
| 28 | 2.99 to 3.11 | 1.77 | 0.28 | 0.980 | F 83% |
| 29 | 3.07 to 3.22 | 1.72 | 0.31 | 0.979 | F 83% |
| 30 | 3.13 to 3.26 | 1.69 | 0.29 | 0.979 | F 84% |
| 31 | 3.20 to 3.35 | 1.73 | 0.23 | 0.977 | F 81% |
| 32 | 3.26 to 3.43 | 1.65 | 0.24 | 0.976 | F 80% |
| 33 | 3.39 to 3.59 | 1.65 | 0.26 | 0.975 | F 82% |
| 34 | 3.47 to 3.68 | 1.58 | 0.19 | 0.973 | F 79% |
| 35 | 3.57 to 3.75 | 1.53 | 0.18 | 0.972 | F 78% |
| 36 | 3.67 to 3.83 | 1.59 | 0.12 | 0.971 | F 78% |
| 37 | 3.75 to 3.97 | 1.36 | 0.18 | 0.968 | F 60% |
| 38 | 3.83 to 4.04 | 1.37 | 0.17 | 0.967 | F 66% |
| 39 | 4.03 to 4.19 | 1.36 | 0.13 | 0.965 | F 70% |
| 40 | 4.14 to 4.27 | 1.36 | 0.15 | 0.963 | F 70% |
| 41 | 4.25 to 4.35 | 1.33 | 0.11 | 0.962 | F 78% |
| 42 | 4.29 to 4.47 | 1.22 | 0.11 | 0.960 | F 80% |
| 43 | 4.38 to 4.71 | 1.17 | 0.18 | 0.957 | F 71% |
| 44 | 4.44 to 4.81 | 1.14 | 0.22 | 0.955 | F 67% |
| 45 | 4.68 to 4.91 | 1.29 | 0.20 | 0.952 | F 59% |
| 46 | 4.76 to 5.00 | 1.37 | 0.18 | 0.950 | F 60% |
| 47 | 4.94 to 5.18 | 1.33 | 0.14 | 0.947 | F 60% |
| 48 | 5.15 to 5.29 | 1.24 | 0.12 | 0.944 | F 60% |
| 49 | 5.27 to 5.73 | 0.87 | 0.14 | 0.938 | F 85% |
| 50 | 5.30 to 6.03 | 0.84 | 0.11 | 0.934 | F 80% |
| 51 | 6.17 to 6.27 | 0.51 | 0.16 | 0.921 | F 69% |
| 52 | 6.23 to 6.36 | 0.78 | 0.27 | 0.920 | F 68% |
| 53 | 6.30 to 6.51 | 1.05 | 0.24 | 0.918 | F 63% |
| 54 | 6.34 to 6.58 | 1.08 | 0.23 | 0.915 | F 57% |
| 55 | 6.57 to 6.69 | 1.03 | 0.16 | 0.911 | F 71% |
| 56 | 6.62 to 6.78 | 0.95 | 0.13 | 0.909 | F 82% |
| 57 | 6.71 to 6.95 | 0.95 | 0.18 | 0.906 | F 65% |
| 58 | 6.82 to 7.54 | 0.78 | 0.19 | 0.901 | F 56% |
| 59 | 8.04 to 8.12 | 0.26 | 0.01 | 0.872 | F 95% |
| 60 | 8.08 to 8.19 | 0.30 | 0.02 | 0.870 | F 95% |
| 61 | 8.22 to 8.45 | 0.46 | 0.04 | 0.864 | F 93% |
| 62 | 8.24 to 8.46 | 0.49 | 0.02 | 0.864 | F 92% |
| 63 | 8.79 to 9.01 | 0.41 | 0.03 | 0.847 | F 96% |
| 64 | 8.83 to 9.02 | 0.47 | 0.03 | 0.846 | F 96% |
| 65 | 10.00 to 10.08 | 0.29 | 0.01 | 0.811 | F 99% |
| 66 | 10.03 to 10.12 | 0.26 | 0.01 | 0.809 | F 99% |
| 67 | 10.22 to 10.31 | 0.29 | 0.01 | 0.802 | F 99% |
| 68 | 10.28 to 10.35 | 0.34 | 0.03 | 0.800 | F 99% |
| 69 | 10.41 to 10.49 | 0.35 | 0.03 | 0.796 | F 100% |
| 70 | 10.46 to 10.52 | 0.36 | 0.02 | 0.795 | F 100% |
| 71 | 11.02 to 11.07 | 0.30 | 0.01 | 0.776 | F 100% |
| 72 | 11.09 to 11.15 | 0.32 | 0.01 | 0.773 | F 99% |
| 73 | 11.23 to 11.24 | 0.36 | 0.01 | 0.769 | F 100% |
| 74 | 11.24 to 11.28 | 0.38 | 0.01 | 0.769 | F 99% |
| 75 | 12.54 to 12.58 | 0.19 | 0.01 | 0.722 | F 97% |
| 76 | 12.56 to 12.60 | 0.18 | 0.01 | 0.721 | F 97% |
| 77 | 13.62 to 14.08 | 0.65 | 0.06 | 0.677 | F 85% |
| 78 | 13.83 to 14.23 | 0.41 | 0.14 | 0.668 | F 87% |
| 79 | 14.19 to 14.31 | 0.20 | 0.05 | 0.659 | F 89% |
| 80 | 14.34 to 14.98 | 0.31 | 0.07 | 0.651 | F 89% |
| 81 | 14.97 to 14.99 | 0.12 | 0.01 | 0.633 | F 90% |
| 82 | 14.97 to 15.02 | 0.13 | 0.01 | 0.632 | F 90% |
| 83 | 15.00 to 15.03 | 0.13 | 0.01 | 0.631 | F 90% |
| 84 | 15.01 to 15.06 | 0.14 | 0.01 | 0.631 | F 90% |
| 85 | 15.23 to 15.27 | 0.16 | 0.01 | 0.623 | F 90% |
| 86 | 15.24 to 15.35 | 0.17 | 0.02 | 0.622 | F 90% |
| 87 | 15.35 to 15.47 | 0.21 | 0.01 | 0.617 | F 90% |
| 88 | 15.40 to 15.58 | 0.22 | 0.01 | 0.615 | F 90% |
| 89 | 15.59 to 15.85 | 0.21 | 0.02 | 0.605 | F 94% |
| 90 | 15.60 to 15.90 | 0.21 | 0.02 | 0.604 | F 94% |
| 91 | 15.82 to 16.02 | 0.22 | 0.03 | 0.598 | F 92% |
| 92 | 15.86 to 16.04 | 0.23 | 0.03 | 0.597 | F 92% |
| 93 | 16.24 to 16.34 | 0.19 | 0.01 | 0.584 | F 92% |
| 94 | 16.30 to 16.44 | 0.19 | 0.01 | 0.583 | F 91% |
| 95 | 16.62 to 16.70 | 0.16 | 0.01 | 0.570 | F 88% |
| 96 | 16.67 to 16.75 | 0.15 | 0.00 | 0.569 | F 91% |
| 97 | 16.81 to 17.25 | 0.10 | 0.05 | 0.555 | F 73% |
| 98 | 16.91 to 17.27 | 0.08 | 0.04 | 0.552 | F 81% |
| 99 | 17.32 to 18.62 | 0.26 | 0.06 | 0.529 | F 59% |
| 100 | 17.39 to 18.74 | −0.03 | 0.38 | 0.519 | F 73% |
| 101 | 18.30 to 19.15 | −0.08 | 0.23 | 0.492 | F 66% |
| 102 | 19.01 to 19.35 | 0.01 | 0.08 | 0.482 | F 60% |
| 103 | 19.35 to 19.64 | −0.01 | 0.06 | 0.470 | F 66% |
| 104 | 19.40 to 20.29 | 0.14 | 0.07 | 0.461 | F 52% |
| 105 | 21.51 to 21.60 | 0.23 | 0.03 | 0.404 | F 76% |
| 106 | 21.53 to 21.61 | 0.22 | 0.04 | 0.403 | F 76% |
| 107 | 22.92 to 23.39 | 0.36 | 0.02 | 0.356 | F 87% |
| 108 | 22.94 to 23.63 | 0.37 | 0.02 | 0.354 | F 88% |
| 109 | 25.11 to 25.20 | 0.09 | 0.00 | 0.300 | F 89% |
| 110 | 25.12 to 25.29 | 0.09 | 0.00 | 0.299 | F 86% |
| 111 | 26.05 to 26.19 | 0.09 | 0.02 | 0.275 | F 56% |
| 112 | 26.11 to 26.41 | 0.09 | 0.03 | 0.273 | F 60% |
| 113 | 26.36 to 27.82 | 0.14 | 0.04 | 0.255 | B 60% |
| 114 | 26.47 to 28.70 | 0.16 | 0.04 | 0.241 | B 65% |
| 115 | 29.09 to 29.42 | 0.18 | 0.01 | 0.207 | B 67% |
| 116 | 29.30 to 29.66 | 0.20 | 0.01 | 0.203 | B 67% |
| 117 | 32.24 to 32.76 | 0.04 | 0.01 | 0.151 | B 73% |
| 118 | 32.36 to 33.19 | 0.04 | 0.02 | 0.149 | B 73% |
| 119 | 34.48 to 34.94 | 0.17 | 0.03 | 0.121 | B 77% |
| 120 | 34.66 to 35.14 | 0.09 | 0.08 | 0.118 | B 78% |
| 121 | 35.09 to 35.73 | 0.02 | 0.07 | 0.112 | B 78% |
| 122 | 35.38 to 35.84 | 0.08 | 0.04 | 0.110 | B 77% |
| 123 | 36.47 to 36.74 | −0.06 | 0.02 | 0.099 | B 77% |
| 124 | 36.60 to 36.94 | −0.05 | 0.02 | 0.097 | B 77% |
| 125 | 36.87 to 37.38 | −0.02 | 0.04 | 0.094 | B 77% |
| 126 | 37.02 to 37.50 | 0.01 | 0.02 | 0.092 | B 77% |
| 127 | 37.21 to 37.70 | −0.01 | 0.03 | 0.091 | B 77% |
| 128 | 37.31 to 37.82 | 0.00 | 0.04 | 0.089 | B 77% |
| 129 | 37.91 to 38.80 | 0.04 | 0.02 | 0.083 | B 77% |
| 130 | 38.20 to 39.00 | 0.02 | 0.03 | 0.079 | B 77% |
| 131 | 38.93 to 39.46 | 0.03 | 0.02 | 0.074 | B 78% |
| 132 | 39.27 to 40.30 | 0.05 | 0.02 | 0.071 | B 78% |

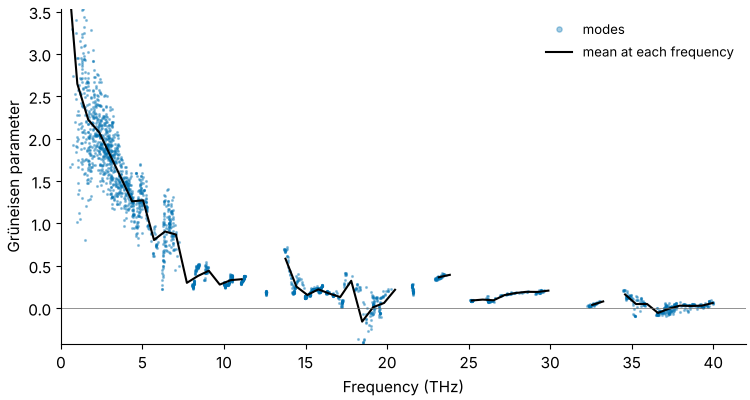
The volume Grüneisen parameters of 2,500 modes of S1 picked at random from the mesh, of which 20 lie outside the plot. A positive one softens as the crystal swells. Modes with a negative one hold 1.6% of the heat capacity at 300 K.

#### Expansion to first order

Warming at a fixed cell builds up a thermal pressure, positive in compression, whose slope with temperature is Σ c·γᵢ/V over the modes, where c is a mode's heat capacity. Letting the cell yield turns that into α = S·Σ c·γ/V. At 300 K, Cv = 2.0977 k per atom and V = 12.249 Å³ per atom, so Cv/V = 2.3645 MPa/K.

| Direction | γ, weighted by heat capacity | Thermal pressure's slope (MPa/K) | α (10⁻⁶/K) |
| --- | --- | --- | --- |
| xx | 1.045 | 2.471 | 62.27 |
| yy | 1.515 | 3.582 | 41.41 |
| zz | 0.846 | 2.000 | 38.69 |
| yz | 0.000 | 0.000 | 0.00 |
| xz | −0.050 | −0.117 | −29.37 |
| xy | 0.000 | 0.000 | 0.00 |

The first three add up to a volume coefficient of 142.4×10⁻⁶/K, and the shears are engineering strains. The tensor's principal values are 31.6, 41.4, 69.3×10⁻⁶/K. Zero-point motion alone swells the static cell by 1.55% in volume. The heat capacity at constant pressure adds T·V·α·C·α, which is 0.1019 k per atom at 300 K.

| T (K) | γ = αBV/Cv | α along a (10⁻⁶/K) | along b | along c | α volume | Volume over the static one (%) | Cp (J/(K mol of atoms)) |
| --- | --- | --- | --- | --- | --- | --- | --- |
| 30 | 2.219 | 26.05 | 8.97 | 20.64 | 45.98 | 1.603 | 2.677 |
| 40 | 2.048 | 33.66 | 14.17 | 27.73 | 64.20 | 1.658 | 4.059 |
| 50 | 1.928 | 39.03 | 18.60 | 32.98 | 78.41 | 1.730 | 5.279 |
| 75 | 1.724 | 47.33 | 26.32 | 40.83 | 101.50 | 1.958 | 7.686 |
| 100 | 1.577 | 52.08 | 30.93 | 44.77 | 114.58 | 2.229 | 9.533 |
| 125 | 1.459 | 55.11 | 33.91 | 47.03 | 122.78 | 2.527 | 11.094 |
| 150 | 1.362 | 57.18 | 35.99 | 48.45 | 128.35 | 2.841 | 12.474 |
| 200 | 1.218 | 59.75 | 38.68 | 50.14 | 135.39 | 3.502 | 14.819 |
| 250 | 1.120 | 61.27 | 40.33 | 51.10 | 139.61 | 4.190 | 16.722 |
| 300 | 1.051 | 62.28 | 41.41 | 51.71 | 142.37 | 4.896 | 18.289 |
| 350 | 1.000 | 62.98 | 42.15 | 52.13 | 144.29 | 5.613 | 19.595 |
| 400 | 0.961 | 63.51 | 42.68 | 52.43 | 145.68 | 6.338 | 20.695 |

Under 30 K the mesh is too coarse for the few modes that count. By 450 K the strain from warming has passed 1.7% in the mean or 3% in one direction, and a theory of first order gives no value.

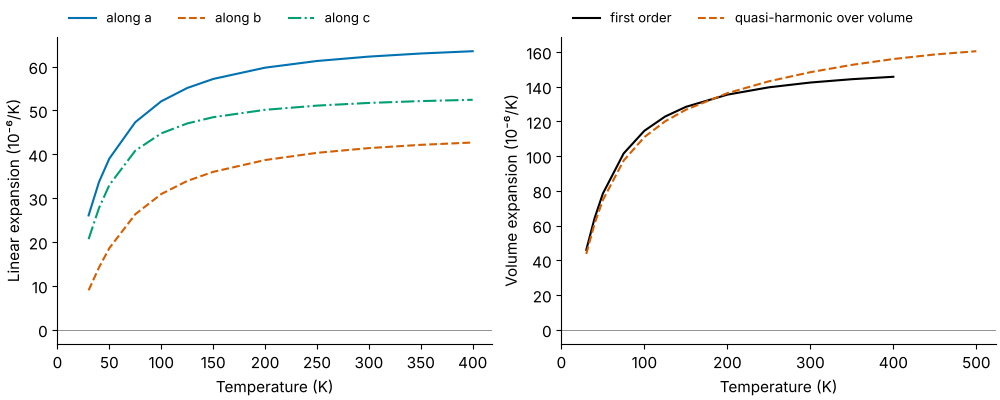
The coefficients of thermal expansion of S1, along the conventional cell's axes to first order (left) and of its volume (right). The first-order curves end before the strain from warming passes 1.7% in the mean or 3% in one direction. The quasi-harmonic curve ends where its least free energy leaves the volumes in the fit, or at 1,000 K.

#### The quasi-harmonic approximation over volume

At each of these volumes the cell's shape and the atoms were relaxed in the static potential, and the phonons were calculated again. Energies are in meV per atom, the static one being measured from the static minimum.

| Change (%) | Volume (Å³/atom) | Static energy | Static pressure (GPa) | Lowest mode (THz) | Mean (THz) | Phonons' free energy at 0 K | 300 K | 600 K | 900 K | In the fit |
| --- | --- | --- | --- | --- | --- | --- | --- | --- | --- | --- |
| −3.5 | 11.820 | 0.92 | 0.725 | 0.17i | 13.237 | 82.12 | 46.61 | −45.42 | −172.21 | yes |
| −2.0 | 12.004 | 0.29 | 0.386 | 0.16i | 13.178 | 81.75 | 45.57 | −47.36 | −175.07 | yes |
| −1.0 | 12.127 | 0.07 | 0.186 | 0.18i | 13.144 | 81.54 | 44.96 | −48.53 | −176.80 | yes |
| 0.0 | 12.249 | 0.00 | 0.000 | 0.22i | 13.110 | 81.33 | 44.30 | −49.76 | −178.63 | yes |
| 1.0 | 12.372 | 0.06 | −0.165 | 0.21i | 13.079 | 81.13 | 43.72 | −50.86 | −180.26 | yes |
| 2.0 | 12.494 | 0.25 | −0.315 | 0.28i | 13.050 | 80.96 | 43.14 | −51.96 | −181.88 | yes |
| 3.5 | 12.678 | 0.72 | −0.509 | 0.31i | 13.010 | 80.71 | 42.31 | −53.53 | −184.21 | yes |
| 5.0 | 12.862 | 1.41 | −0.675 | 0.32i | 12.974 | 80.49 | 41.60 | −54.88 | −186.21 | yes |
| 7.0 | 13.106 | 2.59 | −0.869 | 0.36i | 12.929 | 80.20 | 40.66 | −56.65 | −188.83 | yes |
| 9.5 | 13.413 | 4.43 | −1.046 | 0.41i | 12.874 | 79.87 | 39.33 | −59.22 | −192.65 | yes |

Modes that are imaginary or under 0.1 THz are left out of the sums, and take their entropy with them. So the fit uses the longest run of volumes round the static one in which a real lowest mode keeps a third of its frequency, the share that is left out changes by under 0.05%, the cell relaxed, and the results lie on smooth curves.

The static energy is fitted by a third-order Birch–Murnaghan curve, which gives the calculated pressures within 0.01 GPa, and the phonons' free energy by a parabola, which misses it at 300 K by at most 0.114 meV per atom. Their sum F is least at the equilibrium volume. There B = V·∂²F/∂V², α = (∂s/∂V)/B with s the entropy, and Cp = Cv + T·V·B·α².

| T (K) | Volume (Å³/atom) | B (GPa) | α volume (10⁻⁶/K) | The same to first order | Cp (J/(K mol of atoms)) |
| --- | --- | --- | --- | --- | --- |
| 0 | 12.4342 | 16.5 | 0.0 | 0.0 | 0.000 |
| 50 | 12.4553 | 16.2 | 74.7 | 78.4 | 5.385 |
| 75 | 12.4824 | 16.0 | 97.4 | 101.5 | 7.770 |
| 100 | 12.5154 | 15.7 | 110.9 | 114.6 | 9.592 |
| 125 | 12.5516 | 15.4 | 120.0 | 122.8 | 11.132 |
| 150 | 12.5903 | 15.1 | 126.7 | 128.4 | 12.492 |
| 200 | 12.6735 | 14.5 | 136.2 | 135.4 | 14.799 |
| 250 | 12.7626 | 13.9 | 143.1 | 139.6 | 16.665 |
| 300 | 12.8558 | 13.4 | 148.3 | 142.4 | 18.194 |
| 350 | 12.9529 | 12.9 | 152.5 | 144.3 | 19.459 |
| 400 | 13.0532 | 12.4 | 155.9 | 145.7 | 20.513 |
| 450 | 13.1563 | 11.9 | 158.5 | none | 21.394 |
| 500 | 13.2618 | 11.5 | 160.4 | none | 22.131 |

By 600 K the least free energy has left the volumes in the fit, and no value is given.

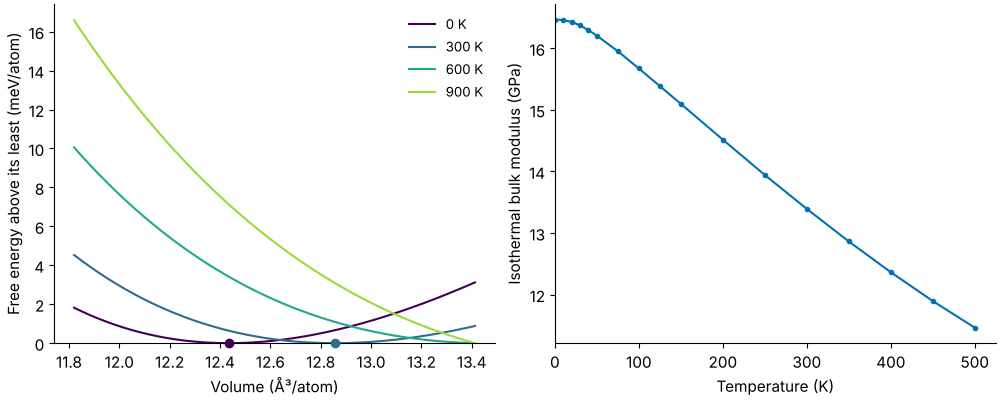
The fitted quasi-harmonic free energy of S1 against volume, each curve measured from its own lowest value, with a dot on each minimum that lies inside the range (left). The bulk modulus is the curvature at the minimum (right).

#### Error bars

The first-order calculation was repeated with a supercell of 1540 atoms, a mesh of 6×6×4 and strains of ±1.0%. Its lowest mode is 0.40i THz. At 300 K the two runs give the following.

| Run | α along a (10⁻⁶/K) | along b | along c | α volume | γ = αBV/Cv | Static B (GPa) | Cp (J/(K mol of atoms)) | Entropy (J/(K mol of atoms)) |
| --- | --- | --- | --- | --- | --- | --- | --- | --- |
| Main | 62.28 | 41.41 | 51.71 | 142.37 | 1.05 | 17.45 | 18.29 | 22.85 |
| Repeated | 60.74 | 41.70 | 47.55 | 136.38 | 1.01 | 17.48 | 18.24 | 22.86 |

The fit over volume was repeated without an outer volume.

| Fit | B (GPa) | α volume (10⁻⁶/K) |
| --- | --- | --- |
| All volumes | 13.39 | 148.32 |
| Without the smallest | 13.04 | 152.52 |
| Without the largest | 14.68 | 127.90 |

The potential was tested against r²SCAN+rVV10 in a cell of 44 atoms of S1, at rest and with every atom moved at random by about 0.06 Å along each axis, one way and then the opposite way. The part of the forces that changes sign is harmonic, and the part that keeps its sign is anharmonic.

| Part | DFT's rms force (eV/Å) | The potential's over DFT's, by least squares | Rms miss |
| --- | --- | --- | --- |
| Harmonic | 1.5510 | 1.04 | 5% |
| Anharmonic | 0.5214 | 1.06 | 7% |

Scaling each set of constants to match DFT gives a further row. The expansion goes as the cubic constants over the square of the harmonic ones, γ as their plain ratio, B as the harmonic ones, and the entropy as −1.5R times their logarithm.

| Value | Source | Arithmetic | Change |
| --- | --- | --- | --- |
| Volume expansion, first order (10⁻⁶/K) | supercell, mesh and strain | 136.38 − 142.37 | −5.99 |
| Volume expansion, first order (10⁻⁶/K) | the two theories | 148.32 − 142.37 | 5.95 |
| Volume expansion, first order (10⁻⁶/K) | the potential against DFT | 142.37 × (1.04²/1.06 − 1) | 2.90 |
| Volume expansion, quasi-harmonic over volume (10⁻⁶/K) | the two theories | 142.37 − 148.32 | −5.95 |
| Volume expansion, quasi-harmonic over volume (10⁻⁶/K) | the fit's range | 127.90 − 148.32 | −20.42 |
| Volume expansion, quasi-harmonic over volume (10⁻⁶/K) | the potential against DFT | 148.32 × (1.04²/1.06 − 1) | 3.02 |
| Grüneisen parameter, αBV/Cv | supercell, mesh and strain | 1.01 − 1.05 | −0.04 |
| Grüneisen parameter, αBV/Cv | the two theories | 5.95 × 0.0074, which is BV/Cv in 10⁶ K | 0.04 |
| Grüneisen parameter, αBV/Cv | the potential against DFT | 1.05 × (1.04/1.06 − 1) | −0.02 |
| Cp (J/(K mol of atoms)) | supercell, mesh and strain | 18.24 − 18.29 | −0.05 |
| Cp (J/(K mol of atoms)) | the expansion's bar | 2 × 8.93/142.37 × 0.85, which is Cp − Cv | 0.11 |
| Vibrational entropy (J/(K mol of atoms)) | supercell, mesh and strain | 22.86 − 22.85 | 0.01 |
| Vibrational entropy (J/(K mol of atoms)) | the potential against DFT | 1.5R × ln 1.04 | 0.49 |
| Static bulk modulus (GPa) | supercell, mesh and strain | 17.48 − 17.45 | 0.03 |
| Static bulk modulus (GPa) | the potential against DFT | 17.45 × (1/1.04 − 1) | −0.67 |
| Bulk modulus, quasi-harmonic over volume (GPa) | the fit's range | 14.68 − 13.39 | 1.29 |
| Bulk modulus, quasi-harmonic over volume (GPa) | the potential against DFT | 13.39 × (1/1.04 − 1) | −0.52 |

A value's bar is the root of the sum of the squares of its changes, and at least one in the last place that is printed.

### The polymorph's values

| At 300 K | Value | Error bar | The bar covers |
| --- | --- | --- | --- |
| Volume expansion, first order (10⁻⁶/K) | 142.4 | ±8.9 | supercell, mesh and strain; the two theories; the potential against DFT |
| Volume expansion, quasi-harmonic over volume (10⁻⁶/K) | 148.3 | ±21.5 | the two theories; the fit's range; the potential against DFT |
| Grüneisen parameter, αBV/Cv | 1.05 | ±0.06 | supercell, mesh and strain; the two theories; the potential against DFT |
| Cp (J/(K mol of atoms)) | 18.29 | ±0.12 | supercell, mesh and strain; the expansion's bar |
| Vibrational entropy (J/(K mol of atoms)) | 22.85 | ±0.49 | supercell, mesh and strain; the potential against DFT |
| Static bulk modulus (GPa) | 17.5 | ±0.7 | supercell, mesh and strain; the potential against DFT |
| Bulk modulus, quasi-harmonic over volume (GPa) | 13.4 | ±1.4 | the fit's range; the potential against DFT |
| Cp (J/(g K)) | 0.818 | ±0.005 | supercell, mesh and strain; the expansion's bar |
| Debye temperature of the hot limit, from the mean square frequency (K) | 1072 | not calculated | nothing |

The linear expansion of S1 at 300 K, to first order and in 10⁻⁶/K, is:

| Run | Along a | Along b | Along c | Least principal value | Middle | Greatest |
| --- | --- | --- | --- | --- | --- | --- |
| Main | 62.3 | 41.4 | 51.7 | 31.6 | 41.4 | 69.3 |
| Repeated with other settings | 60.7 | 41.7 | 47.5 | 27.3 | 41.7 | 67.4 |

As a test, six supercells were drawn from the harmonic phonons' own distribution of displacements, with zero-point motion. This is the rms force that the harmonic constants miss in them, as a share of the whole, at the first of 100, 300 and 600 K where it passes 40%. The test's supercell is smaller than the phonons', and has harmonic constants of its own. A large share need not shift an element's mean frequency much.

| T (K) | All atoms of S1 | B | F | Na | Sb |
| --- | --- | --- | --- | --- | --- |
| 300 | 45% | 32% | 52% | 54% | 34% |

No bar covers anharmonicity beyond the quasi-harmonic level or the functional's error. The test against DFT enters only as overall ratios of the forces in a fixed cell, and strains nothing, so the potential's error can be far over these bars, most of all in the bulk modulus. With the force constants interpolated between the supercell's own wave vectors, S1 has imaginary modes down to 0.31i THz, which are left out of any sum that meets them. At q = (−1/4, 0, −1/8) in the conventional cell's reciprocal axes, interpolation gives 0.31i THz, and a supercell that holds that wave vector gives 0.36 THz. So that mode is an artefact of the interpolation. False softness tends to overstate the atoms' thermal motion, and makes other values that hang on the lowest modes less sure. In S1 45% of the rms force at 300 K isn't harmonic, so its values at that temperature and above are rough. No separate long-range electric term is added to the phonons, so the splitting of longitudinal from transverse optical modes is missing at Γ and rough near it. Values above room temperature assume that the phase survives.

The route over volume fits a parabola to the phonons' free energy and entropy. On the same volumes, other polynomials give:

| T (K) | Fit | Volume expansion (10⁻⁶/K) | Bulk modulus (GPa) |
| --- | --- | --- | --- |
| 400 | Parabola, as above | 155.9 | 12.4 |
| 400 | Cubic | 221.1 | 8.9 |
| 400 | Quartic | 218.4 | 8.4 |

So these quasi-harmonic values hang on the fit's order, which no bar covers. The higher orders also follow the noise more, so they don't replace the parabola's.

## Thermal conductivity of the lattice of polymorph S1

The phonons here are calculated in the learned interatomic potential that was used for the structure search.

Phonons carry heat in two ways. Each mode travels as a particle until it is scattered, which gives κ = Σ c·v·v·τ/V from its heat capacity c, group velocity v and lifetime τ. Where branches lie closer together than their widths, heat also passes between them like a wave. That second part, the coherence, comes from the terms of the Green–Kubo formula that join two different branches at one wave vector, each weighted by a Lorentzian of their difference in frequency with the sum of their widths. It is negligible in simple crystals, but its share grows with temperature, and it can dominate in large or soft cells. Both need the modes' widths, and so the cubic part of the energy.

### Polymorph S1

The structure (44 atoms in the primitive cell) is at rest in the potential, and its harmonic constants come from a supercell of 3344 atoms.

#### How anharmonic it is

Six supercells were drawn at each temperature from the harmonic phonons' own distribution of displacements, with zero-point motion and without modes under 0.3 THz. The measure is the rms of the force that the harmonic constants miss, over the rms of the whole force. The test's supercell is smaller than the phonons', and has harmonic constants of its own. Perturbation theory is taken here to be rough where that passes 0.4.

| T (K) | All atoms | B | F | Na | Sb |
| --- | --- | --- | --- | --- | --- |
| 100 | 0.251 | 0.234 | 0.265 | 0.369 | 0.217 |
| 300 | 0.448 | 0.317 | 0.525 | 0.543 | 0.342 |
| 600 | 0.668 | 0.457 | 0.739 | 0.907 | 0.463 |

#### Third-order force constants

Each atom of the primitive cell was moved by ±0.03 Å along each axis, together with each atom within 4.88 Å of it, in a supercell of 220 atoms. That took 66,096 supercells. From the force F on a third atom, Φ = −[F(+,+) − F(+,−) − F(−,+) + F(−,−)]/(4h²), where h is the step. The constants were kept for the 36,380 ordered sets of three atoms, the first in the primitive cell, that all lie within that range of one another. They should not depend on the order of the three, and averaging over the orders changed them by 0.25%. They should also sum to zero over any one atom, since moving the whole crystal costs nothing. The cut-off breaks that rule slightly, and restoring it changed them by 0.50%.

#### Widths

A mode decays into two others, or merges with one, at a rate given by the golden rule, and its width is that rate over 2π. The sum runs over a mesh of 120 wave vectors, of which 39 are distinct, with tetrahedra for the conservation of energy. Natural isotopes add a width that doesn't depend on temperature. Widths here are full widths in THz, and a lifetime is τ = 1/(2π × width). These are the optical modes at Γ. The rule fails for a mode that is wider than its frequency, and overstates the isotopes' width in a flat branch. No separate long-range electric term is added to the phonons, so the splitting of longitudinal from transverse optical modes is missing at Γ and rough near it.

| Mode | THz | Width at 100 K | 300 K | 600 K | From isotopes | Lifetime at 300 K (ps) |
| --- | --- | --- | --- | --- | --- | --- |
| 4 | 0.67 | 0.0805 | 0.2623 | 0.5292 | 0.0000 | 0.607 |
| 5 | 1.14 | 0.0602 | 0.1957 | 0.3949 | 0.0000 | 0.813 |
| 6 | 1.22 | 0.0414 | 0.1354 | 0.2736 | 0.0000 | 1.17 |
| 7 | 1.30 | 0.0806 | 0.2650 | 0.5357 | 0.0000 | 0.601 |
| 8 | 1.43 | 0.0617 | 0.2067 | 0.4183 | 0.0000 | 0.770 |
| 9 | 1.56 | 0.0710 | 0.2373 | 0.4812 | 0.0000 | 0.671 |
| 10 | 1.62 | 0.1041 | 0.3536 | 0.7170 | 0.0000 | 0.450 |
| 11 | 1.73 | 0.0864 | 0.2917 | 0.5907 | 0.0000 | 0.546 |
| 12 | 1.89 | 0.0567 | 0.1868 | 0.3786 | 0.0000 | 0.852 |
| 13 | 1.91 | 0.0746 | 0.2451 | 0.4953 | 0.0000 | 0.649 |
| 14 | 1.91 | 0.0894 | 0.2982 | 0.6041 | 0.0000 | 0.534 |
| 15 | 2.05 | 0.0632 | 0.2096 | 0.4243 | 0.0000 | 0.759 |
| 16 | 2.16 | 0.0547 | 0.1797 | 0.3632 | 0.0000 | 0.885 |
| 17 | 2.20 | 0.1003 | 0.3257 | 0.6593 | 0.0000 | 0.489 |
| 18 | 2.33 | 0.0749 | 0.2477 | 0.5013 | 0.0000 | 0.642 |
| 19 | 2.34 | 0.0974 | 0.3130 | 0.6317 | 0.0000 | 0.508 |
| 20 | 2.55 | 0.0927 | 0.3034 | 0.6135 | 0.0000 | 0.525 |
| 21 | 2.68 | 0.1292 | 0.4096 | 0.8256 | 0.0000 | 0.389 |
| 22 | 2.71 | 0.1351 | 0.4297 | 0.8686 | 0.0000 | 0.370 |
| 23 | 2.72 | 0.1072 | 0.3388 | 0.6840 | 0.0001 | 0.470 |
| 24 | 2.74 | 0.1042 | 0.3312 | 0.6695 | 0.0000 | 0.480 |
| 25 | 2.82 | 0.1694 | 0.5288 | 1.0650 | 0.0000 | 0.301 |
| 26 | 2.97 | 0.1018 | 0.3269 | 0.6638 | 0.0000 | 0.487 |
| 27 | 2.98 | 0.0891 | 0.2836 | 0.5723 | 0.0001 | 0.561 |
| 28 | 3.05 | 0.1130 | 0.3548 | 0.7213 | 0.0001 | 0.448 |
| 29 | 3.10 | 0.1106 | 0.3403 | 0.6839 | 0.0002 | 0.467 |
| 30 | 3.15 | 0.1259 | 0.3950 | 0.7982 | 0.0000 | 0.403 |
| 31 | 3.36 | 0.1483 | 0.4708 | 0.9500 | 0.0001 | 0.338 |
| 32 | 3.41 | 0.1842 | 0.5877 | 1.1891 | 0.0000 | 0.271 |
| 33 | 3.42 | 0.1835 | 0.5602 | 1.1257 | 0.0000 | 0.284 |
| 34 | 3.60 | 0.1637 | 0.5382 | 1.1025 | 0.0001 | 0.296 |
| 35 | 3.64 | 0.2743 | 0.8391 | 1.6864 | 0.0000 | 0.190 |
| 36 | 3.76 | 0.3023 | 0.9218 | 1.8527 | 0.0000 | 0.173 |
| 37 | 3.79 | 0.1752 | 0.5389 | 1.0863 | 0.0001 | 0.295 |
| 38 | 3.86 | 0.1361 | 0.4238 | 0.8536 | 0.0000 | 0.375 |
| 39 | 4.13 | 0.1175 | 0.3888 | 0.8101 | 0.0002 | 0.409 |
| 40 | 4.20 | 0.1337 | 0.4107 | 0.8317 | 0.0004 | 0.387 |
| 41 | 4.23 | 0.1495 | 0.4530 | 0.9145 | 0.0001 | 0.351 |
| 42 | 4.28 | 0.1069 | 0.3193 | 0.6438 | 0.0002 | 0.498 |
| 43 | 4.42 | 0.1672 | 0.5126 | 1.0450 | 0.0001 | 0.310 |
| 44 | 4.50 | 0.1273 | 0.3875 | 0.7853 | 0.0001 | 0.411 |
| 45 | 4.79 | 0.1925 | 0.5783 | 1.1613 | 0.0001 | 0.275 |
| 46 | 4.88 | 0.2809 | 0.8096 | 1.6182 | 0.0001 | 0.197 |
| 47 | 4.91 | 0.3113 | 0.9070 | 1.8146 | 0.0001 | 0.175 |
| 48 | 5.20 | 0.3521 | 1.0243 | 2.0504 | 0.0001 | 0.155 |
| 49 | 5.28 | 0.1688 | 0.5128 | 1.0434 | 0.0000 | 0.310 |
| 50 | 5.29 | 0.1716 | 0.5126 | 1.0388 | 0.0000 | 0.310 |
| 51 | 6.18 | 0.1904 | 0.5427 | 1.0867 | 0.0000 | 0.293 |
| 52 | 6.23 | 0.1440 | 0.4059 | 0.8091 | 0.0003 | 0.392 |
| 53 | 6.36 | 0.2327 | 0.6575 | 1.3117 | 0.0005 | 0.242 |
| 54 | 6.40 | 0.1494 | 0.4279 | 0.8576 | 0.0001 | 0.372 |
| 55 | 6.58 | 0.1320 | 0.3690 | 0.7373 | 0.0000 | 0.431 |
| 56 | 6.60 | 0.1602 | 0.4363 | 0.8682 | 0.0001 | 0.365 |
| 57 | 6.70 | 0.2215 | 0.6123 | 1.2193 | 0.0002 | 0.260 |
| 58 | 6.92 | 0.1402 | 0.3938 | 0.7875 | 0.0003 | 0.404 |
| 59 | 8.04 | 0.0280 | 0.0944 | 0.2064 | 0.0000 | 1.69 |
| 60 | 8.10 | 0.0263 | 0.0845 | 0.1788 | 0.0015 | 1.85 |
| 61 | 8.43 | 0.0567 | 0.1925 | 0.4063 | 0.0014 | 0.821 |
| 62 | 8.45 | 0.0488 | 0.1731 | 0.3771 | 0.0006 | 0.916 |
| 63 | 8.79 | 0.0743 | 0.2193 | 0.4446 | 0.0000 | 0.726 |
| 64 | 8.84 | 0.0699 | 0.2125 | 0.4336 | 0.0005 | 0.747 |
| 65 | 10.04 | 0.0552 | 0.1546 | 0.3137 | 0.0000 | 1.03 |
| 66 | 10.13 | 0.0483 | 0.1323 | 0.2676 | 0.0000 | 1.20 |
| 67 | 10.22 | 0.0617 | 0.1700 | 0.3430 | 0.0000 | 0.936 |
| 68 | 10.35 | 0.0566 | 0.1613 | 0.3292 | 0.0000 | 0.987 |
| 69 | 10.41 | 0.0559 | 0.1703 | 0.3523 | 0.0000 | 0.934 |
| 70 | 10.47 | 0.0595 | 0.1830 | 0.3784 | 0.0000 | 0.870 |
| 71 | 11.03 | 0.1452 | 0.4444 | 0.9048 | 0.0000 | 0.358 |
| 72 | 11.13 | 0.1364 | 0.4134 | 0.8432 | 0.0000 | 0.385 |
| 73 | 11.23 | 0.1271 | 0.3851 | 0.7847 | 0.0000 | 0.413 |
| 74 | 11.24 | 0.0914 | 0.3040 | 0.6324 | 0.0000 | 0.523 |
| 75 | 12.54 | 0.1612 | 0.4868 | 1.0067 | 0.0000 | 0.327 |
| 76 | 12.57 | 0.1905 | 0.5465 | 1.1108 | 0.0020 | 0.290 |
| 77 | 13.88 | 0.1908 | 0.6215 | 1.3341 | 0.0122 | 0.251 |
| 78 | 14.11 | 0.1141 | 0.3206 | 0.6884 | 0.0030 | 0.492 |
| 79 | 14.17 | 0.0587 | 0.1689 | 0.3942 | 0.0027 | 0.927 |
| 80 | 14.50 | 0.1486 | 0.4531 | 0.9480 | 0.0020 | 0.350 |
| 81 | 14.98 | 0.0505 | 0.1184 | 0.2318 | 0.0310 | 1.07 |
| 82 | 14.99 | 0.0624 | 0.1519 | 0.2990 | 0.0496 | 0.790 |
| 83 | 15.02 | 0.0527 | 0.1293 | 0.2553 | 0.0780 | 0.768 |
| 84 | 15.03 | 0.0697 | 0.1712 | 0.3386 | 0.0356 | 0.769 |
| 85 | 15.25 | 0.1079 | 0.2694 | 0.5328 | 0.1720 | 0.361 |
| 86 | 15.26 | 0.0356 | 0.0805 | 0.1571 | 0.0600 | 1.13 |
| 87 | 15.35 | 0.0525 | 0.1200 | 0.2390 | 0.0008 | 1.32 |
| 88 | 15.39 | 0.0473 | 0.1089 | 0.2202 | 0.0193 | 1.24 |
| 89 | 15.59 | 0.1080 | 0.2224 | 0.4252 | 0.0002 | 0.715 |
| 90 | 15.62 | 0.1186 | 0.2456 | 0.4726 | 0.0019 | 0.643 |
| 91 | 15.81 | 0.0917 | 0.2357 | 0.4719 | 0.0080 | 0.653 |
| 92 | 15.90 | 0.0861 | 0.2284 | 0.4596 | 0.0108 | 0.665 |
| 93 | 16.31 | 0.0931 | 0.2069 | 0.4085 | 0.0352 | 0.657 |
| 94 | 16.32 | 0.1113 | 0.2456 | 0.4803 | 0.0433 | 0.551 |
| 95 | 16.61 | 0.0891 | 0.3158 | 0.7085 | 0.0000 | 0.504 |
| 96 | 16.66 | 0.1044 | 0.2957 | 0.6268 | 0.0595 | 0.448 |
| 97 | 16.79 | 0.0729 | 0.2161 | 0.4696 | 0.0001 | 0.736 |
| 98 | 16.88 | 0.1051 | 0.2341 | 0.4789 | 0.0655 | 0.531 |
| 99 | 17.32 | 0.0776 | 0.2156 | 0.4377 | 0.0000 | 0.738 |
| 100 | 17.40 | 0.1323 | 0.3739 | 0.7700 | 0.0039 | 0.421 |
| 101 | 18.26 | 0.0479 | 0.1480 | 0.3000 | 0.0004 | 1.07 |
| 102 | 19.17 | 0.1773 | 0.3469 | 0.6517 | 0.2862 | 0.251 |
| 103 | 19.46 | 0.3429 | 0.6346 | 1.1777 | 0.1572 | 0.201 |
| 104 | 19.55 | 0.1292 | 0.2659 | 0.5041 | 0.0871 | 0.451 |
| 105 | 21.56 | 0.2240 | 0.4825 | 0.9581 | 0.4908 | 0.164 |
| 106 | 21.60 | 0.1964 | 0.4319 | 0.8723 | 0.1051 | 0.296 |
| 107 | 23.38 | 0.1469 | 0.6872 | 1.5375 | 0.0293 | 0.222 |
| 108 | 23.39 | 0.1959 | 0.8851 | 1.9557 | 0.0204 | 0.176 |
| 109 | 25.11 | 0.1365 | 0.2407 | 0.4811 | 0.0225 | 0.605 |
| 110 | 25.11 | 0.0849 | 0.1682 | 0.3705 | 0.0384 | 0.770 |
| 111 | 26.07 | 0.5812 | 1.3857 | 2.7158 | 1.2751 | 0.0598 |
| 112 | 26.12 | 0.4484 | 1.1117 | 2.2176 | 2.0468 | 0.0504 |
| 113 | 26.35 | 0.0898 | 0.1603 | 0.3082 | 0.0174 | 0.896 |
| 114 | 26.46 | 0.0446 | 0.0862 | 0.1715 | 0.0443 | 1.22 |
| 115 | 29.33 | 0.0645 | 0.1752 | 0.3828 | 1.6390 | 0.0877 |
| 116 | 29.55 | 0.1790 | 0.2755 | 0.4880 | 1.0123 | 0.124 |
| 117 | 32.46 | 0.2849 | 0.5298 | 0.9623 | 2.3914 | 0.0545 |
| 118 | 32.72 | 0.2979 | 0.5421 | 0.9777 | 1.7845 | 0.0684 |
| 119 | 34.56 | 0.1360 | 0.4029 | 0.8191 | 1.8447 | 0.0708 |
| 120 | 34.63 | 0.1347 | 0.4352 | 0.8991 | 1.2057 | 0.0970 |
| 121 | 35.14 | 0.1967 | 0.4964 | 0.9753 | 0.0531 | 0.290 |
| 122 | 35.74 | 0.3653 | 0.7278 | 1.3457 | 1.9701 | 0.0590 |
| 123 | 36.44 | 0.1324 | 0.2923 | 0.5567 | the rule fails | none |
| 124 | 36.80 | 0.1315 | 0.3317 | 0.6470 | 0.4186 | 0.212 |
| 125 | 37.02 | 0.0934 | 0.2170 | 0.4147 | 0.7673 | 0.162 |
| 126 | 37.12 | 0.1304 | 0.3236 | 0.6308 | 0.9620 | 0.124 |
| 127 | 37.55 | 0.1428 | 0.3253 | 0.6185 | 1.1181 | 0.110 |
| 128 | 37.56 | 0.2026 | 0.4636 | 0.8848 | 1.1945 | 0.0960 |
| 129 | 37.89 | 0.2047 | 0.4355 | 0.8117 | 0.0625 | 0.320 |
| 130 | 38.56 | 0.2784 | 0.5900 | 1.0889 | 0.3236 | 0.174 |
| 131 | 38.90 | 0.2931 | 0.5321 | 0.9400 | 0.2281 | 0.209 |
| 132 | 39.50 | 0.3387 | 0.5144 | 0.8518 | 0.2813 | 0.200 |

Over the whole mesh at 300 K, with the branches numbered by frequency and the means weighted by heat capacity:

| Branch | Mean THz | Heat capacity (kJ/(m³ K)) | Mean speed (km/s) | Mean width (THz) | Particle conductivity (mW/(m K)) |
| --- | --- | --- | --- | --- | --- |
| 1 | 0.83 | 24.9 | 1.065 | 0.1545 | 21.7 |
| 2 | 1.00 | 24.9 | 0.981 | 0.1586 | 14.7 |
| 3 | 1.13 | 25.3 | 0.902 | 0.1830 | 10.2 |
| 4 | 1.24 | 25.5 | 0.701 | 0.1894 | 4.7 |
| 5 | 1.35 | 25.5 | 0.641 | 0.1968 | 4.1 |
| 6 | 1.43 | 25.5 | 0.634 | 0.1950 | 4.8 |
| 7 | 1.53 | 25.5 | 0.554 | 0.2125 | 3.1 |
| 8 | 1.63 | 25.5 | 0.564 | 0.2262 | 3.0 |
| 9 | 1.71 | 25.5 | 0.499 | 0.2240 | 1.9 |
| 10 | 1.79 | 25.4 | 0.528 | 0.2241 | 2.5 |
| 11 | 1.87 | 25.4 | 0.499 | 0.2277 | 2.1 |
| 12 | 1.96 | 25.4 | 0.361 | 0.2464 | 0.9 |
| 13 | 2.04 | 25.4 | 0.444 | 0.2561 | 1.4 |
| 14 | 2.11 | 25.4 | 0.474 | 0.2638 | 1.5 |
| 15 | 2.20 | 25.4 | 0.412 | 0.2730 | 1.2 |
| 16 | 2.27 | 25.3 | 0.432 | 0.2768 | 1.2 |
| 17 | 2.32 | 25.3 | 0.407 | 0.2880 | 1.0 |
| 18 | 2.39 | 25.3 | 0.357 | 0.3181 | 0.9 |
| 19 | 2.44 | 25.3 | 0.356 | 0.3285 | 0.7 |
| 20 | 2.51 | 25.3 | 0.372 | 0.3120 | 0.8 |
| 21 | 2.59 | 25.3 | 0.374 | 0.3255 | 0.7 |
| 22 | 2.65 | 25.2 | 0.337 | 0.3252 | 0.6 |
| 23 | 2.71 | 25.2 | 0.266 | 0.3439 | 0.4 |
| 24 | 2.78 | 25.2 | 0.317 | 0.3354 | 0.5 |
| 25 | 2.86 | 25.2 | 0.309 | 0.3322 | 0.5 |
| 26 | 2.92 | 25.2 | 0.302 | 0.3515 | 0.4 |
| 27 | 3.00 | 25.1 | 0.288 | 0.3563 | 0.4 |
| 28 | 3.06 | 25.1 | 0.241 | 0.3632 | 0.3 |
| 29 | 3.12 | 25.1 | 0.283 | 0.3776 | 0.4 |
| 30 | 3.19 | 25.1 | 0.310 | 0.3720 | 0.4 |
| 31 | 3.28 | 25.0 | 0.359 | 0.4259 | 0.5 |
| 32 | 3.38 | 25.0 | 0.284 | 0.4389 | 0.3 |
| 33 | 3.48 | 25.0 | 0.337 | 0.4574 | 0.4 |
| 34 | 3.57 | 24.9 | 0.318 | 0.4706 | 0.4 |
| 35 | 3.65 | 24.9 | 0.305 | 0.4823 | 0.3 |
| 36 | 3.75 | 24.9 | 0.249 | 0.5469 | 0.2 |
| 37 | 3.88 | 24.8 | 0.244 | 0.6596 | 0.1 |
| 38 | 3.96 | 24.8 | 0.279 | 0.5767 | 0.3 |
| 39 | 4.12 | 24.7 | 0.235 | 0.5232 | 0.2 |
| 40 | 4.19 | 24.7 | 0.237 | 0.5101 | 0.2 |
| 41 | 4.29 | 24.6 | 0.181 | 0.3915 | 0.2 |
| 42 | 4.39 | 24.6 | 0.275 | 0.3757 | 0.4 |
| 43 | 4.55 | 24.5 | 0.519 | 0.5282 | 1.1 |
| 44 | 4.66 | 24.5 | 0.485 | 0.5692 | 0.8 |
| 45 | 4.83 | 24.4 | 0.335 | 0.7112 | 0.3 |
| 46 | 4.91 | 24.3 | 0.346 | 0.7183 | 0.3 |
| 47 | 5.06 | 24.3 | 0.388 | 0.7402 | 0.4 |
| 48 | 5.22 | 24.2 | 0.226 | 0.7491 | 0.1 |
| 49 | 5.47 | 24.0 | 0.561 | 0.6036 | 0.9 |
| 50 | 5.68 | 23.9 | 0.937 | 0.6783 | 3.1 |
| 51 | 6.23 | 23.6 | 0.173 | 0.4073 | 0.1 |
| 52 | 6.29 | 23.6 | 0.198 | 0.4428 | 0.2 |
| 53 | 6.37 | 23.5 | 0.261 | 0.5065 | 0.3 |
| 54 | 6.49 | 23.4 | 0.392 | 0.4680 | 0.7 |
| 55 | 6.62 | 23.3 | 0.243 | 0.4391 | 0.3 |
| 56 | 6.71 | 23.3 | 0.187 | 0.5049 | 0.1 |
| 57 | 6.83 | 23.2 | 0.356 | 0.5880 | 0.4 |
| 58 | 7.02 | 23.1 | 0.965 | 0.5437 | 3.2 |
| 59 | 8.08 | 22.3 | 0.102 | 0.0996 | 0.2 |
| 60 | 8.14 | 22.3 | 0.137 | 0.1172 | 0.3 |
| 61 | 8.33 | 22.1 | 0.285 | 0.1991 | 0.7 |
| 62 | 8.35 | 22.1 | 0.265 | 0.2210 | 0.5 |
| 63 | 8.90 | 21.7 | 0.246 | 0.2464 | 0.4 |
| 64 | 8.93 | 21.7 | 0.227 | 0.2606 | 0.3 |
| 65 | 10.03 | 20.8 | 0.093 | 0.1549 | 0.1 |
| 66 | 10.07 | 20.7 | 0.113 | 0.1709 | 0.1 |
| 67 | 10.27 | 20.6 | 0.111 | 0.1866 | 0.1 |
| 68 | 10.33 | 20.5 | 0.092 | 0.1755 | 0.1 |
| 69 | 10.46 | 20.4 | 0.091 | 0.1665 | 0.1 |
| 70 | 10.50 | 20.4 | 0.076 | 0.1837 | 0.0 |
| 71 | 11.05 | 19.9 | 0.094 | 0.4092 | 0.0 |
| 72 | 11.12 | 19.8 | 0.110 | 0.4037 | 0.0 |
| 73 | 11.23 | 19.7 | 0.031 | 0.3567 | 0.0 |
| 74 | 11.25 | 19.7 | 0.048 | 0.3179 | 0.0 |
| 75 | 12.57 | 18.5 | 0.053 | 0.4922 | 0.0 |
| 76 | 12.58 | 18.5 | 0.051 | 0.4945 | 0.0 |
| 77 | 13.79 | 17.3 | 0.504 | 0.6545 | 0.5 |
| 78 | 14.03 | 17.1 | 0.523 | 0.4177 | 0.8 |
| 79 | 14.27 | 16.9 | 0.168 | 0.2775 | 0.2 |
| 80 | 14.48 | 16.7 | 0.747 | 0.4093 | 1.9 |
| 81 | 14.98 | 16.2 | 0.047 | 0.2445 | 0.0 |
| 82 | 15.00 | 16.2 | 0.048 | 0.2480 | 0.0 |
| 83 | 15.02 | 16.2 | 0.043 | 0.1926 | 0.0 |
| 84 | 15.04 | 16.2 | 0.062 | 0.1918 | 0.0 |
| 85 | 15.25 | 16.0 | 0.071 | 0.2257 | 0.0 |
| 86 | 15.27 | 15.9 | 0.104 | 0.1772 | 0.1 |
| 87 | 15.42 | 15.8 | 0.124 | 0.1359 | 0.1 |
| 88 | 15.47 | 15.7 | 0.155 | 0.1815 | 0.2 |
| 89 | 15.73 | 15.5 | 0.278 | 0.2545 | 0.3 |
| 90 | 15.77 | 15.5 | 0.414 | 0.2668 | 0.7 |
| 91 | 15.91 | 15.3 | 0.188 | 0.2426 | 0.2 |
| 92 | 15.96 | 15.3 | 0.265 | 0.2646 | 0.3 |
| 93 | 16.30 | 15.0 | 0.110 | 0.2601 | 0.0 |
| 94 | 16.34 | 14.9 | 0.159 | 0.2781 | 0.1 |
| 95 | 16.68 | 14.6 | 0.073 | 0.3902 | 0.0 |
| 96 | 16.71 | 14.6 | 0.076 | 0.3790 | 0.0 |
| 97 | 17.12 | 14.2 | 0.509 | 0.2363 | 1.7 |
| 98 | 17.18 | 14.1 | 0.217 | 0.2115 | 0.4 |
| 99 | 17.80 | 13.6 | 1.531 | 0.4634 | 4.8 |
| 100 | 18.11 | 13.3 | 1.631 | 0.3424 | 8.2 |
| 101 | 18.87 | 12.6 | 1.226 | 0.4825 | 5.1 |
| 102 | 19.17 | 12.3 | 0.474 | 0.6589 | 0.4 |
| 103 | 19.52 | 12.0 | 0.415 | 0.4577 | 0.3 |
| 104 | 19.78 | 11.8 | 1.297 | 0.7097 | 2.0 |
| 105 | 21.55 | 10.3 | 0.107 | 0.8560 | 0.0 |
| 106 | 21.57 | 10.3 | 0.094 | 0.9148 | 0.0 |
| 107 | 23.14 | 9.1 | 0.567 | 0.6651 | 0.3 |
| 108 | 23.20 | 9.1 | 0.737 | 0.6914 | 0.5 |
| 109 | 25.15 | 7.7 | 0.100 | 0.2133 | 0.0 |
| 110 | 25.20 | 7.7 | 0.199 | 0.2144 | 0.1 |
| 111 | 26.14 | 7.1 | 0.138 | 1.5670 | 0.0 |
| 112 | 26.22 | 7.0 | 0.278 | 1.1169 | 0.1 |
| 113 | 27.01 | 6.5 | 1.742 | 1.3919 | 0.9 |
| 114 | 27.59 | 6.2 | 2.914 | 1.5858 | 2.4 |
| 115 | 29.26 | 5.3 | 0.397 | 1.0600 | 0.1 |
| 116 | 29.48 | 5.2 | 0.500 | 1.1763 | 0.1 |
| 117 | 32.50 | 3.9 | 0.584 | 2.6748 | 0.0 |
| 118 | 32.62 | 3.8 | 0.853 | 2.4564 | 0.2 |
| 119 | 34.64 | 3.1 | 0.592 | 1.7561 | 0.1 |
| 120 | 34.90 | 3.0 | 0.649 | 1.6276 | 0.1 |
| 121 | 35.41 | 2.9 | 0.913 | 1.5770 | 0.1 |
| 122 | 35.62 | 2.8 | 0.510 | 1.8467 | 0.0 |
| 123 | 36.58 | 2.5 | 0.307 | the rule fails | 0.0 |
| 124 | 36.73 | 2.5 | 0.449 | 1.9572 | 0.0 |
| 125 | 37.04 | 2.4 | 0.595 | 1.4034 | 0.0 |
| 126 | 37.24 | 2.4 | 0.683 | 1.5022 | 0.1 |
| 127 | 37.41 | 2.3 | 0.621 | 1.6157 | 0.0 |
| 128 | 37.61 | 2.3 | 0.738 | 1.5212 | 0.1 |
| 129 | 38.24 | 2.1 | 1.066 | 1.2644 | 0.2 |
| 130 | 38.70 | 2.0 | 0.955 | 1.1613 | 0.1 |
| 131 | 39.26 | 1.9 | 0.697 | 1.7792 | 0.1 |
| 132 | 39.71 | 1.8 | 1.196 | 1.2418 | 0.2 |

The heat capacity comes to 2.36 MJ/(m³ K), and the last column to 0.139 W/(m K). The mean mode moves at 0.38 km/s and has a width of 0.41 THz, against a mean spacing between branches of 40.30/132 = 0.31 THz. Weighted by the particle conductivity, the median speed is 1.39 km/s, the median lifetime 0.76 ps and the median mean free path 0.84 nm.

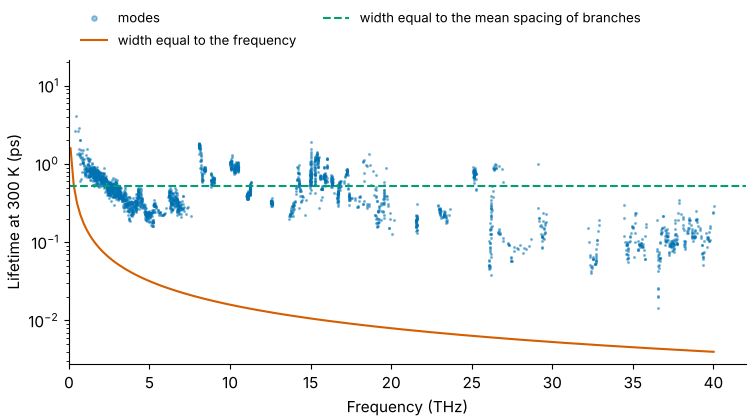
The lifetimes at 300 K of 2,500 modes of S1, picked at random from the mesh's distinct wave vectors. Modes below the dashed line overlap their neighbours, as do some above it where branches crowd. Below the solid line a mode would hardly oscillate, and none of those drawn lies there. The short lifetimes in flat branches from 36.4 THz up are probably artefacts of the rule for isotopes, which fails there.

#### The conductivity

Conductivities are in W/(m K). x, y and z are the Cartesian axes in which the conventional cell's unit vectors are a = (−1.000, 0.000, 0.000), b = (0.000, 1.000, 0.000), c = (0.363, 0.000, −0.932).

| T (K) | xx | yy | zz | yz | xz | xy | Mean as particles | Mean between branches | Mean in total | Width ÷ frequency, capped at 100%, mean by heat capacity |
| --- | --- | --- | --- | --- | --- | --- | --- | --- | --- | --- |
| 50 | 0.696 | 1.052 | 0.581 | 0.000 | −0.045 | 0.000 | 0.650 | 0.126 | 0.776 | 1.8% |
| 100 | 0.489 | 0.790 | 0.427 | 0.000 | −0.026 | 0.000 | 0.310 | 0.259 | 0.569 | 3.7% |
| 150 | 0.473 | 0.764 | 0.415 | 0.000 | −0.021 | 0.000 | 0.219 | 0.331 | 0.550 | 5.1% |
| 200 | 0.484 | 0.778 | 0.426 | 0.000 | −0.019 | 0.000 | 0.179 | 0.383 | 0.563 | 6.2% |
| 300 | 0.528 | 0.823 | 0.463 | 0.000 | −0.017 | 0.000 | 0.139 | 0.465 | 0.605 | 8.3% |
| 400 | 0.577 | 0.861 | 0.502 | 0.000 | −0.017 | 0.000 | 0.116 | 0.531 | 0.647 | 10.3% |
| 500 | 0.625 | 0.891 | 0.539 | 0.000 | −0.018 | 0.000 | 0.100 | 0.585 | 0.685 | 12.3% |
| 600 | 0.668 | 0.915 | 0.574 | 0.000 | −0.020 | 0.000 | 0.087 | 0.631 | 0.719 | 14.4% |
| 750 | 0.726 | 0.945 | 0.622 | 0.000 | −0.022 | 0.000 | 0.074 | 0.691 | 0.764 | 17.5% |
| 900 | 0.778 | 0.970 | 0.668 | 0.000 | −0.026 | 0.000 | 0.063 | 0.742 | 0.806 | 20.6% |

At 300 K the principal values are 0.459, 0.532 and 0.823, and the terms between branches give 77% of the mean. From 300 to 600 K the mean goes as T to the power 0.25, where particles with a classical heat capacity would give −1. The value at 50 K hangs on few modes, and is the least sure.

With the heat capacity C, the mean conductivity gives the diffusivity κ/C, which sets how fast a change of temperature spreads, and the effusivity √(κC), which sets how much heat a surface takes up.

| T (K) | κ (W/(m K)) | C (MJ/(m³ K)) | Diffusivity (mm²/s) | Effusivity (W √s/(m² K)) |
| --- | --- | --- | --- | --- |
| 100 | 0.569 | 1.27 | 0.449 | 850 |
| 300 | 0.605 | 2.36 | 0.256 | 1200 |
| 600 | 0.719 | 2.96 | 0.243 | 1460 |

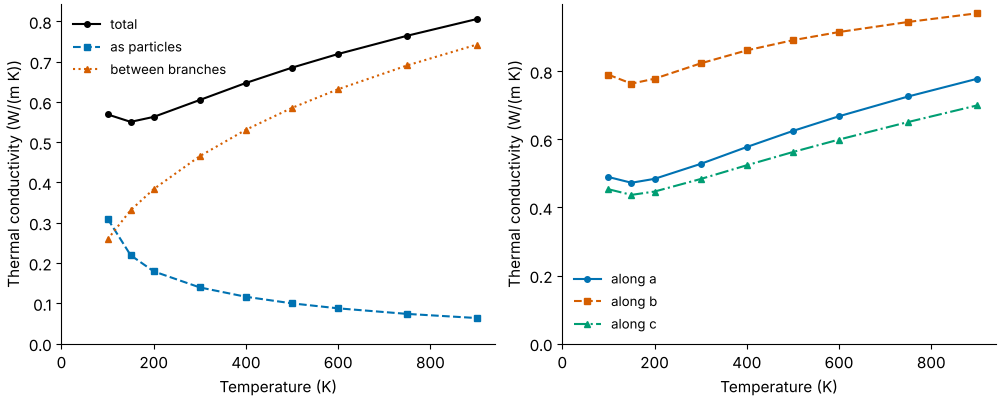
The lattice's thermal conductivity of S1, from the first run (on a mesh, with Lorentzian lines), as the mean over directions with its two parts (left), and in total along the conventional cell's axes (right).

#### Which phonons carry it

| Frequency (THz) | Particle conductivity at 300 K (mW/(m K)) |
| --- | --- |
| 0.00 to 2.02 | 73.8 |
| 2.02 to 4.03 | 15.4 |
| 4.03 to 6.05 | 7.8 |
| 6.05 to 8.07 | 5.3 |
| 8.07 to 10.09 | 2.4 |
| 10.09 to 12.10 | 0.4 |
| 12.10 to 14.12 | 1.0 |
| 14.12 to 16.14 | 4.4 |
| 16.14 to 18.16 | 11.6 |
| 18.16 to 20.17 | 11.5 |
| 20.17 to 22.19 | 0.1 |
| 22.19 to 24.21 | 0.8 |
| 24.21 to 26.22 | 0.1 |
| 26.22 to 28.24 | 3.2 |
| 28.24 to 30.26 | 0.3 |
| 30.26 to 32.28 | 0.0 |
| 32.28 to 34.29 | 0.2 |
| 34.29 to 36.31 | 0.3 |
| 36.31 to 38.33 | 0.4 |
| 38.33 to 40.34 | 0.5 |

| Mean free path up to (nm) | Share of the particle conductivity |
| --- | --- |
| 0.060 | 0.6% |
| 0.12 | 3.5% |
| 0.24 | 13.2% |
| 0.48 | 31.2% |
| 0.96 | 55.5% |
| 1.9 | 74.6% |
| 3.9 | 89.2% |

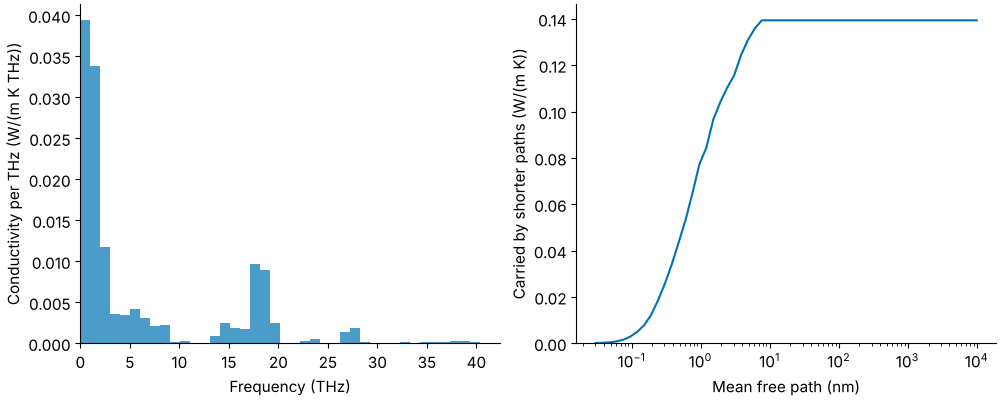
Which phonons of S1 carry the particle part of the conductivity at 300 K, by frequency (left) and accumulated over mean free path (right). Half of it comes from under 1.8 THz, and half from paths shorter than 0.84 nm.

Walls a distance L apart add a rate of about v/L to each mode. This is the mean conductivity with them, taking the terms between branches as unchanged, beside that of an isotopically pure crystal.

| T (K) | Large crystal | L = 10 nm | L = 30 nm | L = 100 nm | L = 1,000 nm | No isotopes |
| --- | --- | --- | --- | --- | --- | --- |
| 100 | 0.569 | 0.473 | 0.522 | 0.552 | 0.567 | 0.569 |
| 300 | 0.605 | 0.589 | 0.598 | 0.603 | 0.605 | 0.610 |
| 600 | 0.719 | 0.714 | 0.717 | 0.718 | 0.719 | 0.725 |

#### Convergence

At 300 K, as means over directions in W/(m K):

| Run | Wave vectors | Range of the constants (Å) | As particles | Between branches | Total |
| --- | --- | --- | --- | --- | --- |
| Main | 120 | 4.88 | 0.139 | 0.465 | 0.605 |
| Coarser mesh | 24 | 4.88 | 0.114 | 0.447 | 0.561 |
| Coarser mesh and shorter range | 24 | 4.00 | 0.125 | 0.446 | 0.571 |

The bar below also uses the test against r²SCAN+rVV10 that was made for the thermal expansion, in which the potential's harmonic forces were 1.04 times DFT's, and its anharmonic ones 1.06 times.

The runs' differences give an error bar on the mean at 300 K. Where the finer mesh gives more, what a mesh misses is taken to go as its spacing. The particle part goes as the harmonic constants to the power 3.5, over the square of the cubic ones, and the coherence roughly as the root of the harmonic ones. Scaling each set to match DFT's forces gives the last two rows.

| Source | Arithmetic | Change (W/(m K)) |
| --- | --- | --- |
| Mesh, carried on to an endless one | (0.605 − 0.561)/(∛(120/24) − 1) | 0.062 |
| Range of the constants | 0.571 − 0.561 | 0.010 |
| The potential against DFT, in the particle part | 0.139 × (1.06²/1.04^3.5 − 1) | −0.003 |
| The potential against DFT, in the coherence | 0.465 × (1/√1.04 − 1) | −0.009 |

The root of the sum of their squares is 0.064 W/(m K).

A finite mesh misses the longest sound waves, and relaxation times treat collisions that keep the crystal momentum as if they resisted the flow. Both tend to make the value too low, and leaving out four-phonon scattering and defects makes it too high.

### The polymorph's values

At 300 K the mean is 0.60 ± 0.06 W/(m K). That bar is the mean's alone, and covers the mesh and the range of the third-order constants, and the potential's difference from DFT. It doesn't cover the harmonic supercell's size, four-phonon scattering, the shift of frequencies with temperature or defects, which may matter more.

At 300 K S1 conducts 0.528, 0.823 and 0.484 W/(m K) along its conventional axes a, b and c. Half of its particle part comes from mean free paths under 0.84 nm, and grains of 30 nm would bring the mean down to 0.598 W/(m K).

A screw axis or glide plane pairs bands on the zone's faces. Where the mesh has points there, their heat can be counted as coherence, so that share may be too high and the particle part too low. The total is hardly affected, but the figures for grains and free paths rest on the particle part. The formula for the coherence counts beating within one layer, chain or molecular unit as flow, even where no force joins that unit to the next. So it can overstate the conductivity across weak bonds, and with it the mean, which the bar doesn't cover. In S1 the modes' widths at 300 K average 8% of their frequencies, counting none as over 100%, and modes wider than their frequency hold 0.0% of the heat capacity. The theory takes the widths to be small, so the value is far rougher than its bar. With the force constants interpolated between the supercell's own wave vectors, S1 has imaginary modes down to 0.31i THz, which are left out of any sum that meets them. At q = (−1/4, 0, −1/8) in the conventional cell's reciprocal axes, interpolation gives 0.31i THz, and a supercell that holds that wave vector gives 0.36 THz. So that mode is an artefact of the interpolation. False softness tends to overstate the atoms' thermal motion, and makes other values that hang on the lowest modes less sure. In S1 45% of the rms force at 300 K isn't harmonic, so its values at that temperature and above are rough. No separate long-range electric term is added to the phonons, so the splitting of longitudinal from transverse optical modes is missing at Γ and rough near it. The values are for a perfect crystal, and assume that the phase survives at each temperature.

The terms between branches here have Lorentzian lines, which overstate the pairs of modes that lie far apart in frequency. A rough test took the modes as damped oscillators instead, with 16 wave vectors, a small supercell and the widths found before. At 300 K it lowers the mean conductivity of S1 by 16%, or 23% in the worst direction. So the values with Lorentzians are probably too high by about that much, which their bars don't cover.

These values are the first run's, whose Lorentzian lines overstate the terms between branches. Those of the later run, with no mesh and with damped oscillators, replace them.

## Inelastic neutron scattering of polymorph S1

The phonons here are calculated in the learned interatomic potential that was used for the structure search.

A neutron that creates a phonon loses that phonon's energy, so the scattering at each momentum transfer Q maps the spectrum. For one mode of angular frequency ω and eigenvector e, the strength is |Σ b·exp(−Q·U·Q/2)·(Q·e)/√m|²·(n + 1)·ħ/(2ω). Σ runs over the primitive cell's N atoms, b is the natural element's coherent scattering length in pymatgen's table, U the atom's mean square displacement, m its mass and n the mode's occupation. The dynamical matrix is taken at Q with the atoms' positions in its phases, so e already holds the phase factor through which the atoms interfere. S(Q, E) is the sum of the strengths in an energy bin, averaged over the directions of Q, and divided by N and by the bin's width. Modes under 0.1 THz are left out.

### Polymorph S1

The phonons are the learned potential's, from a supercell of 3344 atoms. In each of 40 shells of Q, 0.25 1/Å thick, 100 vectors were drawn at random. The table gives S(Q, E) in thousandths of fm² per meV and atom, averaged over ranges of Q in 1/Å. Empty rows are skipped. Below the optical modes the scattering comes from few of the vectors, and is the least sure. Warming fills the low modes, but its thermal factor also weakens every one-phonon line, so the warm spectrum can lie under the cold one at high energies.

| Energy (meV) | 20 K, Q 0 to 2 | 20 K, Q 2 to 4 | 20 K, Q 4 to 6 | 20 K, Q 6 to 8 | 20 K, Q 8 to 10 | 300 K, Q 2 to 10 |
| --- | --- | --- | --- | --- | --- | --- |
| 0.0 to 2.6 | 2.6 | 17.8 | 63.2 | 58.1 | 78.0 | 208.4 |
| 2.6 to 5.2 | 8.4 | 68.7 | 173.5 | 268.4 | 383.0 | 405.6 |
| 5.2 to 7.8 | 10.5 | 86.9 | 225.5 | 356.1 | 512.5 | 364.4 |
| 7.8 to 10.3 | 9.9 | 77.9 | 202.2 | 330.2 | 472.0 | 268.9 |
| 10.3 to 12.9 | 9.4 | 70.4 | 168.7 | 269.8 | 392.5 | 184.4 |
| 12.9 to 15.5 | 5.1 | 40.1 | 101.0 | 157.0 | 230.3 | 98.9 |
| 15.5 to 18.1 | 3.9 | 26.6 | 65.5 | 105.8 | 152.4 | 58.9 |
| 18.1 to 20.7 | 3.0 | 16.7 | 44.4 | 72.3 | 105.8 | 36.9 |
| 20.7 to 23.3 | 1.7 | 9.9 | 24.8 | 41.3 | 59.3 | 19.5 |
| 23.3 to 25.9 | 0.9 | 5.5 | 13.9 | 22.6 | 34.2 | 10.3 |
| 25.9 to 28.5 | 3.1 | 15.4 | 38.8 | 63.5 | 92.1 | 27.5 |
| 28.5 to 31.0 | 0.6 | 2.1 | 5.7 | 10.3 | 14.4 | 4.2 |
| 31.0 to 33.6 | 0.5 | 3.7 | 10.2 | 15.3 | 21.3 | 5.4 |
| 33.6 to 36.2 | 1.6 | 6.7 | 17.5 | 29.5 | 40.1 | 10.0 |
| 36.2 to 38.8 | 0.9 | 4.7 | 12.1 | 20.6 | 27.7 | 6.9 |
| 38.8 to 41.4 | 0.1 | 0.5 | 1.6 | 2.2 | 3.5 | 0.6 |
| 41.4 to 44.0 | 2.1 | 11.4 | 30.1 | 49.8 | 64.2 | 12.9 |
| 44.0 to 46.6 | 1.4 | 6.7 | 19.1 | 30.8 | 39.5 | 8.8 |
| 46.6 to 49.2 | 0.1 | 0.5 | 1.4 | 2.3 | 2.8 | 0.7 |
| 51.7 to 54.3 | 0.6 | 3.0 | 9.2 | 15.0 | 20.5 | 4.3 |
| 54.3 to 56.9 | 0.1 | 0.9 | 1.7 | 4.0 | 4.7 | 1.2 |
| 56.9 to 59.5 | 0.7 | 4.5 | 11.8 | 21.6 | 28.2 | 6.6 |
| 59.5 to 62.1 | 0.5 | 2.9 | 12.3 | 18.4 | 24.6 | 5.3 |
| 62.1 to 64.7 | 1.2 | 5.3 | 27.9 | 37.7 | 51.2 | 10.5 |
| 64.7 to 67.3 | 0.7 | 3.3 | 16.2 | 22.3 | 31.8 | 6.9 |
| 67.3 to 69.9 | 0.7 | 3.7 | 16.9 | 23.5 | 34.2 | 7.7 |
| 69.9 to 72.4 | 0.3 | 2.5 | 9.7 | 13.2 | 20.4 | 4.6 |
| 72.4 to 75.0 | 0.1 | 1.1 | 1.9 | 3.8 | 4.8 | 1.4 |
| 75.0 to 77.6 | 0.2 | 1.5 | 3.9 | 7.3 | 9.2 | 2.5 |
| 77.6 to 80.2 | 0.3 | 1.7 | 6.6 | 9.8 | 14.9 | 3.3 |
| 80.2 to 82.8 | 0.3 | 2.0 | 6.3 | 10.3 | 14.0 | 3.4 |
| 82.8 to 85.4 | 0.0 | 0.2 | 0.5 | 0.9 | 1.4 | 0.3 |
| 88.0 to 90.5 | 0.6 | 1.5 | 6.6 | 10.5 | 12.8 | 3.1 |
| 93.1 to 95.7 | 0.3 | 0.7 | 2.8 | 4.7 | 5.3 | 1.4 |
| 95.7 to 98.3 | 0.3 | 0.9 | 2.6 | 4.7 | 5.6 | 1.4 |
| 103.5 to 106.1 | 0.6 | 1.3 | 5.2 | 8.7 | 11.2 | 2.5 |
| 106.1 to 108.7 | 0.4 | 2.0 | 4.9 | 8.7 | 11.2 | 2.8 |
| 108.7 to 111.2 | 0.2 | 0.9 | 1.9 | 4.2 | 5.4 | 1.3 |
| 111.2 to 113.8 | 0.1 | 0.7 | 1.5 | 2.7 | 4.0 | 1.0 |
| 113.8 to 116.4 | 0.1 | 0.7 | 1.3 | 2.6 | 3.9 | 1.0 |
| 116.4 to 119.0 | 0.0 | 0.4 | 0.7 | 1.5 | 2.1 | 0.6 |
| 119.0 to 121.6 | 0.2 | 1.4 | 2.7 | 5.4 | 7.9 | 1.9 |
| 121.6 to 124.2 | 0.1 | 1.0 | 2.1 | 4.0 | 5.6 | 1.4 |
| 131.9 to 134.5 | 0.1 | 1.2 | 1.9 | 4.4 | 6.4 | 1.5 |
| 134.5 to 137.1 | 0.1 | 1.5 | 2.0 | 4.9 | 6.9 | 1.7 |
| 137.1 to 139.7 | 0.0 | 0.0 | 0.0 | 0.0 | 0.0 | 0.0 |
| 142.3 to 144.9 | 0.2 | 2.2 | 3.1 | 7.3 | 9.8 | 2.4 |
| 144.9 to 147.5 | 0.2 | 2.2 | 3.2 | 7.4 | 10.0 | 2.4 |
| 147.5 to 150.1 | 0.1 | 0.8 | 0.9 | 2.5 | 3.3 | 0.8 |
| 150.1 to 152.6 | 0.2 | 2.6 | 3.5 | 8.2 | 10.9 | 2.4 |
| 152.6 to 155.2 | 0.3 | 3.9 | 5.0 | 12.1 | 16.4 | 3.8 |
| 155.2 to 157.8 | 0.1 | 1.7 | 1.9 | 4.9 | 6.9 | 1.6 |
| 157.8 to 160.4 | 0.1 | 1.7 | 2.3 | 5.2 | 7.5 | 1.8 |
| 160.4 to 163.0 | 0.1 | 1.5 | 2.0 | 4.9 | 6.9 | 1.6 |
| 163.0 to 165.6 | 0.1 | 1.2 | 1.5 | 3.8 | 5.6 | 1.3 |
| 165.6 to 168.2 | 0.0 | 0.1 | 0.1 | 0.2 | 0.3 | 0.1 |

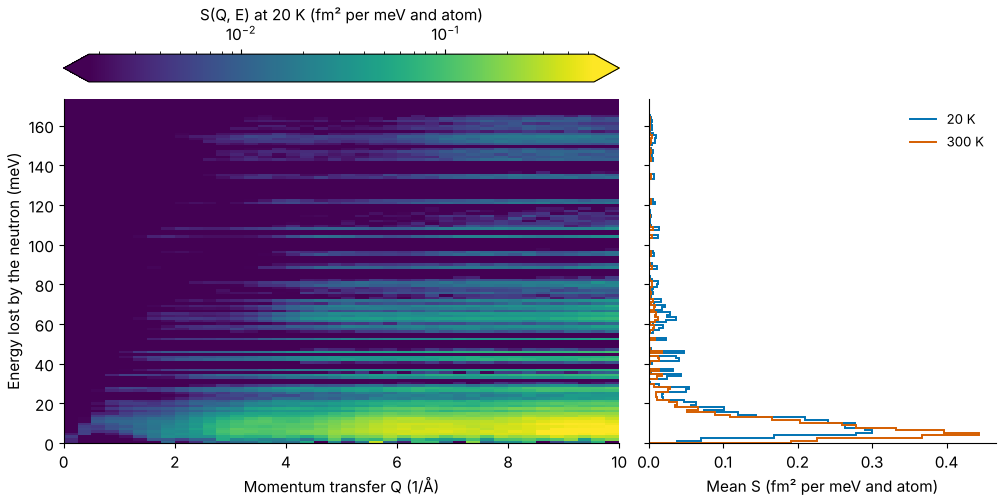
The coherent one-phonon scattering by a powder of S1 at 20 K (left, on a logarithmic scale), and its mean over Q from 2 to 10 1/Å at two temperatures (right). The speckle comes from sampling 100 vectors in each shell of Q.

These are the peaks of the mean spectrum at 20 K. A peak is a bin, 1.29 meV wide, that stands over three combined standard errors above the dip between it and any higher one. The search starts after the first bin that lies wholly above 0.1 THz, and at most the ten highest are listed.

| Energy (meV) | THz | S (fm² per meV and atom) | Standard error of S over ten batches of directions |
| --- | --- | --- | --- |
| 5.8 | 1.41 | 0.2998 | ±0.0029 |
| 9.7 | 2.35 | 0.2774 | ±0.0024 |
| 17.5 | 4.22 | 0.1006 | ±0.0011 |
| 20.0 | 4.85 | 0.0631 | ±0.0007 |
| 27.8 | 6.72 | 0.0542 | ±0.0011 |
| 34.3 | 8.29 | 0.0435 | ±0.0008 |
| 36.9 | 8.91 | 0.0325 | ±0.0005 |
| 42.0 | 10.17 | 0.0411 | ±0.0004 |
| 45.9 | 11.10 | 0.0480 | ±0.0003 |
| 62.7 | 15.17 | 0.0368 | ±0.0002 |

### Limits

As a test, six supercells were drawn from the harmonic phonons' own distribution of displacements, with zero-point motion. This is the rms force that the harmonic constants miss in them, as a share of the whole, at the first of 100, 300 and 600 K where it passes 40%. The test's supercell is smaller than the phonons', and has harmonic constants of its own. A large share need not shift an element's mean frequency much.

| T (K) | All atoms of S1 | B | F | Na | Sb |
| --- | --- | --- | --- | --- | --- |
| 300 | 45% | 32% | 52% | 54% | 34% |

The bars cover the sampling alone. Incoherent scattering, absorption, scattering by several phonons and the modes' widths are left out, as is which Q and E an instrument can reach. With the force constants interpolated between the supercell's own wave vectors, S1 has imaginary modes down to 0.31i THz, which are left out of any sum that meets them. At q = (−1/4, 0, −1/8) in the conventional cell's reciprocal axes, interpolation gives 0.31i THz, and a supercell that holds that wave vector gives 0.36 THz. So that mode is an artefact of the interpolation. False softness tends to overstate the atoms' thermal motion, and makes other values that hang on the lowest modes less sure. In S1 45% of the rms force at 300 K isn't harmonic, so its values at that temperature and above are rough. No separate long-range electric term is added to the phonons, so the splitting of longitudinal from transverse optical modes is missing at Γ and rough near it. Neutrons are strongly absorbed by natural B, and that absorption is left out.

## Powder patterns and thermal motion of polymorph S1

DFT here is VASP in r²SCAN+rVV10.

The phonons here are calculated in the learned interatomic potential that was used for the structure search.

A powder pattern is how a laboratory would recognise the phase. The lines' places follow from the cell by Bragg's law, λ = 2d sin θ, and their strengths from the structure factor F = Σ f·exp(−2π² g·U·g)·exp(2πi g·r), summed over the atoms. Here g is the reciprocal vector of length 1/d, r an atom's place, U its tensor of mean square displacements, and f its scattering strength. For X-rays f starts at the atomic number and falls with sin θ/λ, and for neutrons it's a fixed length, which doesn't grow with the atomic number. Both come from standard tables for neutral, natural atoms. The wavelength is set to λ = 1.5406 Å (copper Kα₁) throughout.

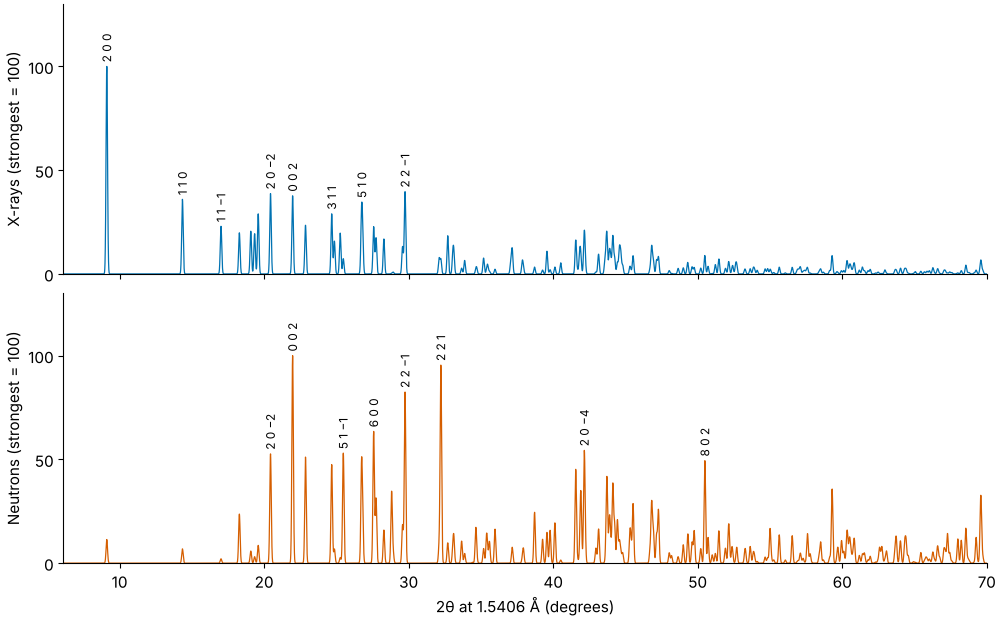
The calculated powder pattern of S1, for X-rays (top) and neutrons (bottom). Lines are given a full width of 0.12°, and some strong peaks are labelled, in the conventional cell of S1, by the reflection that adds the most at their top.

### Polymorph S1

DFT's static cell, in Cc, has a = 20.419, b = 6.412 and c = 8.552 Å, with α = 90.0°, β = 111.0° and γ = 90.0°. The thermal strain comes from the learned potential's phonons in twelve strained cells. To first order it is the elastic compliance times Σ E·γ/V, where E is a mode's energy with its zero-point part, γ its Grüneisen tensor and V the volume. At 300 K that gives 2.13%, 1.47% and 1.67% along a, b and c. The cell then has a = 20.854, b = 6.506 and c = 8.695 Å, with α = 90.0°, β = 111.6° and γ = 90.0°, which is 5.0% larger in volume. The fractional coordinates are left as DFT's.

#### Thermal motion

An atom of mass m has U = Σ E·e·e*/(m·ω²), averaged over the mesh's wave vectors and summed over the branches, where E is a mode's energy with its zero-point part and e the atom's part of its eigenvector. These come from the learned potential's harmonic phonons, on a mesh of 10×6×6. A finite mesh misses a little of the longest waves' motion. At 300 K the distinct sites have the following, in Å², with B = 8π²U for the mean.

| Element and Wyckoff letter | x | y | z | Least U | Middle | Greatest | Mean U | B |
| --- | --- | --- | --- | --- | --- | --- | --- | --- |
| B a | 0.9342 | 0.6175 | 0.2267 | 0.0119 | 0.0187 | 0.0232 | 0.0179 | 1.42 |
| B a | 0.6300 | 0.9209 | 0.2492 | 0.0154 | 0.0186 | 0.0209 | 0.0183 | 1.45 |
| B a | 0.6539 | 0.6614 | 0.8471 | 0.0150 | 0.0225 | 0.0231 | 0.0202 | 1.60 |
| B a | 0.8159 | 0.8762 | 0.6428 | 0.0173 | 0.0196 | 0.0326 | 0.0231 | 1.83 |
| F a | 0.8219 | 0.2097 | 0.0018 | 0.0214 | 0.0523 | 0.0655 | 0.0464 | 3.66 |
| F a | 0.5951 | 0.6417 | 0.8914 | 0.0195 | 0.0305 | 0.0419 | 0.0306 | 2.42 |
| F a | 0.6123 | 0.7935 | 0.3587 | 0.0192 | 0.0250 | 0.0401 | 0.0281 | 2.22 |
| F a | 0.7127 | 0.5675 | 0.9577 | 0.0188 | 0.0312 | 0.0492 | 0.0331 | 2.61 |
| F a | 0.6703 | 0.1068 | 0.3634 | 0.0155 | 0.0211 | 0.0451 | 0.0272 | 2.15 |
| F a | 0.6797 | 0.1669 | 0.6991 | 0.0149 | 0.0382 | 0.0498 | 0.0343 | 2.71 |
| F a | 0.6415 | 0.3967 | 0.1860 | 0.0202 | 0.0340 | 0.0583 | 0.0375 | 2.96 |
| F a | 0.5748 | 0.0057 | 0.1266 | 0.0179 | 0.0299 | 0.0452 | 0.0310 | 2.45 |
| F a | 0.8021 | 0.9166 | 0.1307 | 0.0168 | 0.0323 | 0.0719 | 0.0403 | 3.18 |
| F a | 0.9345 | 0.3335 | 0.5718 | 0.0178 | 0.0345 | 0.0710 | 0.0411 | 3.24 |
| F a | 0.9845 | 0.4509 | 0.2964 | 0.0124 | 0.0218 | 0.0370 | 0.0237 | 1.87 |
| F a | 0.9601 | 0.7875 | 0.3412 | 0.0132 | 0.0268 | 0.0447 | 0.0282 | 2.23 |
| F a | 0.8921 | 0.1398 | 0.2818 | 0.0148 | 0.0272 | 0.0383 | 0.0268 | 2.11 |
| F a | 0.8706 | 0.4438 | 0.7277 | 0.0169 | 0.0223 | 0.0967 | 0.0453 | 3.58 |
| F a | 0.7758 | 0.2381 | 0.2091 | 0.0176 | 0.0323 | 0.0649 | 0.0383 | 3.02 |
| F a | 0.9913 | 0.9163 | 0.6480 | 0.0143 | 0.0239 | 0.0396 | 0.0259 | 2.05 |
| Na a | 0.7670 | 0.5999 | 0.2542 | 0.0188 | 0.0299 | 0.0424 | 0.0304 | 2.40 |
| Sb a | 0.5005 | 0.6220 | 0.3770 | 0.0129 | 0.0137 | 0.0179 | 0.0148 | 1.17 |

| T (K) | Mean U of B | Mean U of F | Mean U of Na | Mean U of Sb |
| --- | --- | --- | --- | --- |
| 0 | 0.0038 | 0.0057 | 0.0058 | 0.0017 |
| 100 | 0.0080 | 0.0126 | 0.0115 | 0.0052 |
| 200 | 0.0138 | 0.0229 | 0.0207 | 0.0100 |
| 300 | 0.0199 | 0.0336 | 0.0304 | 0.0148 |
| 400 | 0.0260 | 0.0444 | 0.0402 | 0.0197 |
| 600 | 0.0384 | 0.0662 | 0.0599 | 0.0295 |
| 900 | 0.0572 | 0.0991 | 0.0896 | 0.0442 |

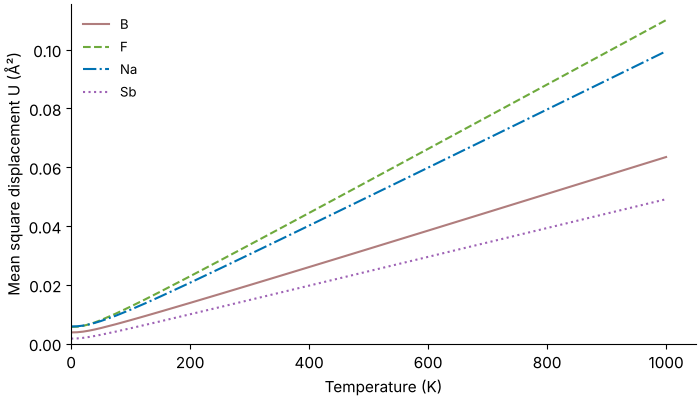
The harmonic mean square displacement along one direction in S1, averaged over directions and over each element's atoms. What remains at 0 K is zero-point motion.

#### The strongest X-ray line, worked through

For 2 0 0, d = 9.6955 Å, so 2θ = 9.11° and sin θ/λ = 0.0516 per Å. Each element's sum is over its atoms in the calculated cell of 44, and holds their phases and thermal factors.

| Element | f (electrons) | Sum, real part | Imaginary part |
| --- | --- | --- | --- |
| B | 4.71 | −0.832 | 0.916 |
| F | 8.80 | 0.342 | 1.132 |
| Na | 10.55 | −1.944 | −0.423 |
| Sb | 49.85 | 1.993 | 0.013 |

Adding f times each sum gives |F| = 78.6 electrons. The line's strength is |F|² times the number of equivalent reflections, 2, times the Lorentz and polarisation factor (1 + cos²2θ)/(sin²θ·cos θ) = 313.9. Neutrons have the same form without the factor 1 + cos²2θ.

#### Lines

From 2θ = 3.1° to 70°, 213 distinct reflections reach 1% of the strongest for X-rays or for neutrons. These are the 150 strongest. Reflections that overlap are listed apart.

| h k l | d (Å) | 2θ (°) | Equivalents | X-ray F (electrons) | X-ray strength (strongest = 100) | Neutron F (fm) | Neutron strength (strongest = 100) |
| --- | --- | --- | --- | --- | --- | --- | --- |
| 2 0 0 | 9.6955 | 9.11 | 2 | 78.6 | 100.0 | 9.9 | 11.4 |
| 1 1 0 | 6.1681 | 14.35 | 4 | 52.8 | 36.0 | 8.5 | 6.9 |
| 1 1 −1 | 5.2065 | 17.02 | 4 | 50.2 | 23.0 | 5.6 | 2.1 |
| 4 0 0 | 4.8477 | 18.29 | 2 | 71.0 | 19.8 | 28.5 | 23.6 |
| 1 1 1 | 4.6485 | 19.08 | 4 | 53.5 | 20.6 | 10.4 | 5.8 |
| 3 1 0 | 4.5854 | 19.34 | 4 | 52.6 | 19.4 | 7.7 | 3.1 |
| 3 1 −1 | 4.5278 | 19.59 | 4 | 65.1 | 28.9 | 13.0 | 8.6 |
| 2 0 −2 | 4.3413 | 20.44 | 2 | 111.3 | 38.7 | 47.3 | 52.6 |
| 0 0 2 | 4.0423 | 21.97 | 2 | 118.3 | 37.6 | 70.0 | 100.0 |
| 4 0 −2 | 3.8867 | 22.86 | 2 | 97.4 | 23.5 | 52.0 | 51.1 |
| 3 1 1 | 3.6051 | 24.67 | 4 | 82.8 | 29.0 | 38.1 | 47.4 |
| 1 1 −2 | 3.5784 | 24.86 | 4 | 61.6 | 15.8 | 14.5 | 6.8 |
| 3 1 −2 | 3.5225 | 25.26 | 4 | 70.0 | 19.7 | 9.2 | 2.6 |
| 5 1 −1 | 3.4934 | 25.48 | 4 | 43.2 | 7.4 | 41.6 | 53.0 |
| 5 1 0 | 3.3312 | 26.74 | 4 | 87.2 | 27.1 | 39.8 | 44.4 |
| 2 0 2 | 3.3220 | 26.81 | 2 | 98.7 | 17.2 | 35.6 | 17.6 |
| 6 0 0 | 3.2318 | 27.58 | 2 | 116.7 | 22.7 | 69.3 | 63.3 |
| 1 1 2 | 3.2129 | 27.74 | 4 | 72.6 | 17.4 | 34.5 | 31.1 |
| 6 0 −2 | 3.1526 | 28.29 | 2 | 103.2 | 16.8 | 35.6 | 15.9 |
| 5 1 −2 | 3.0954 | 28.82 | 4 | 9.5 | 0.3 | 37.5 | 34.2 |
| 2 2 0 | 3.0840 | 28.93 | 4 | 17.1 | 0.9 | 14.1 | 4.8 |
| 0 2 1 | 3.0179 | 29.58 | 4 | 67.5 | 13.1 | 28.1 | 18.3 |
| 2 2 −1 | 3.0008 | 29.75 | 4 | 118.1 | 39.6 | 60.1 | 82.4 |
| 5 1 1 | 2.7855 | 32.11 | 4 | 55.5 | 7.4 | 19.9 | 7.8 |
| 2 2 1 | 2.7754 | 32.23 | 4 | 53.8 | 6.9 | 69.5 | 95.0 |
| 4 2 −1 | 2.7361 | 32.70 | 4 | 89.2 | 18.4 | 22.6 | 9.8 |
| 7 1 −1 | 2.7078 | 33.05 | 4 | 59.6 | 8.0 | 17.4 | 5.7 |
| 3 1 2 | 2.7025 | 33.12 | 4 | 62.4 | 8.8 | 23.7 | 10.5 |
| 4 0 2 | 2.6603 | 33.66 | 2 | 50.7 | 2.8 | 34.2 | 10.6 |
| 3 1 −3 | 2.6443 | 33.87 | 4 | 55.1 | 6.5 | 16.1 | 4.7 |
| 7 1 −2 | 2.5870 | 34.65 | 4 | 27.5 | 1.5 | 30.4 | 15.9 |
| 7 1 0 | 2.5487 | 35.18 | 4 | 62.3 | 7.7 | 20.5 | 7.0 |
| 0 2 2 | 2.5343 | 35.39 | 4 | 27.5 | 1.5 | 27.9 | 12.8 |
| 8 0 −2 | 2.5294 | 35.46 | 2 | 64.6 | 4.1 | 21.8 | 3.9 |
| 5 1 −3 | 2.5206 | 35.59 | 4 | 25.4 | 1.2 | 25.2 | 10.4 |
| 4 2 −2 | 2.4946 | 35.97 | 4 | 34.8 | 2.3 | 32.0 | 16.4 |
| 8 0 0 | 2.4239 | 37.06 | 2 | 75.3 | 5.0 | 1.3 | 0.0 |
| 4 2 1 | 2.4173 | 37.16 | 4 | 82.6 | 12.0 | 22.5 | 7.7 |
| 6 2 −1 | 2.3744 | 37.86 | 4 | 58.3 | 5.7 | 11.1 | 1.8 |
| 1 1 3 | 2.3698 | 37.94 | 4 | 39.6 | 2.6 | 21.5 | 6.7 |
| 2 2 2 | 2.3242 | 38.71 | 4 | 45.5 | 3.3 | 41.8 | 24.5 |
| 6 2 0 | 2.2927 | 39.26 | 4 | 34.7 | 1.9 | 29.0 | 11.5 |
| 7 1 −3 | 2.2759 | 39.57 | 4 | 84.7 | 10.9 | 33.1 | 14.8 |
| 6 2 −2 | 2.2639 | 39.78 | 4 | 36.8 | 2.0 | 34.4 | 15.8 |
| 5 1 2 | 2.2459 | 40.12 | 4 | 47.4 | 3.3 | 38.4 | 19.4 |
| 7 1 1 | 2.2244 | 40.52 | 4 | 60.9 | 5.4 | 10.7 | 1.5 |
| 9 1 −1 | 2.1714 | 41.56 | 4 | 96.0 | 12.6 | 57.9 | 41.4 |
| 4 0 −4 | 2.1706 | 41.57 | 2 | 74.4 | 3.8 | 24.8 | 3.8 |
| 2 2 −3 | 2.1583 | 41.82 | 4 | 70.9 | 6.8 | 10.5 | 1.4 |
| 1 3 0 | 2.1552 | 41.88 | 4 | 77.5 | 8.1 | 37.2 | 16.9 |
| 9 1 −2 | 2.1529 | 41.93 | 4 | 44.1 | 2.6 | 42.2 | 21.7 |
| 2 0 −4 | 2.1424 | 42.15 | 2 | 160.0 | 16.9 | 88.1 | 46.8 |
| 4 2 −3 | 2.1397 | 42.20 | 4 | 70.6 | 6.6 | 32.1 | 12.4 |
| 1 3 −1 | 2.1040 | 42.95 | 4 | 26.9 | 0.9 | 24.8 | 7.2 |
| 3 1 3 | 2.0966 | 43.11 | 4 | 52.9 | 3.5 | 20.6 | 4.9 |
| 6 0 −4 | 2.0948 | 43.15 | 2 | 102.4 | 6.6 | 46.3 | 12.4 |
| 0 2 3 | 2.0753 | 43.58 | 4 | 68.9 | 5.8 | 6.0 | 0.4 |
| 10 0 −2 | 2.0705 | 43.68 | 2 | 137.5 | 11.5 | 52.6 | 15.7 |
| 6 2 1 | 2.0685 | 43.73 | 4 | 93.6 | 10.7 | 51.1 | 29.5 |
| 1 3 1 | 2.0616 | 43.88 | 4 | 85.2 | 8.8 | 37.8 | 16.1 |
| 4 2 2 | 2.0593 | 43.93 | 4 | 31.9 | 1.2 | 27.1 | 8.2 |
| 3 1 −4 | 2.0584 | 43.95 | 4 | 61.7 | 4.6 | 11.7 | 1.5 |
| 3 3 0 | 2.0560 | 44.01 | 4 | 53.5 | 3.4 | 22.3 | 5.6 |
| 3 3 −1 | 2.0508 | 44.13 | 4 | 122.6 | 17.9 | 57.9 | 37.3 |
| 9 1 0 | 2.0453 | 44.25 | 4 | 79.8 | 7.6 | 40.4 | 18.1 |
| 5 1 −4 | 2.0369 | 44.44 | 4 | 68.1 | 5.4 | 43.4 | 20.7 |
| 8 2 −1 | 2.0309 | 44.58 | 4 | 100.3 | 11.8 | 30.1 | 9.9 |
| 6 2 −3 | 2.0267 | 44.68 | 4 | 90.1 | 9.4 | 21.9 | 5.2 |
| 0 0 4 | 2.0212 | 44.81 | 2 | 85.3 | 4.2 | 30.1 | 4.9 |
| 9 1 −3 | 2.0000 | 45.31 | 4 | 54.6 | 3.4 | 35.4 | 13.3 |
| 8 2 −2 | 1.9968 | 45.38 | 4 | 31.1 | 1.1 | 28.6 | 8.7 |
| 1 1 −4 | 1.9909 | 45.53 | 4 | 88.8 | 8.8 | 52.0 | 28.5 |
| 8 2 0 | 1.9436 | 46.70 | 4 | 21.1 | 0.5 | 20.6 | 4.3 |
| 3 3 1 | 1.9391 | 46.81 | 4 | 84.9 | 7.5 | 45.8 | 21.1 |
| 10 0 0 | 1.9391 | 46.81 | 2 | 102.0 | 5.4 | 38.0 | 7.2 |
| 1 3 −2 | 1.9349 | 46.92 | 4 | 65.5 | 4.5 | 30.9 | 9.6 |
| 7 1 −4 | 1.9342 | 46.94 | 4 | 46.3 | 2.2 | 25.5 | 6.5 |
| 3 3 −2 | 1.9259 | 47.15 | 4 | 79.9 | 6.6 | 36.7 | 13.3 |
| 2 2 3 | 1.9210 | 47.28 | 4 | 76.7 | 6.0 | 49.4 | 24.2 |
| 5 3 0 | 1.8928 | 48.03 | 4 | 40.8 | 1.6 | 22.8 | 5.0 |
| 8 2 −3 | 1.8578 | 48.99 | 4 | 26.8 | 0.7 | 25.0 | 5.8 |
| 5 3 −2 | 1.8463 | 49.32 | 4 | 58.8 | 3.2 | 38.3 | 13.5 |
| 9 1 1 | 1.8362 | 49.61 | 4 | 61.0 | 3.4 | 33.1 | 10.0 |
| 5 1 3 | 1.8312 | 49.75 | 4 | 58.5 | 3.1 | 41.4 | 15.5 |
| 11 1 −2 | 1.8156 | 50.21 | 4 | 56.2 | 2.8 | 28.0 | 7.0 |
| 8 0 2 | 1.8062 | 50.49 | 2 | 133.8 | 7.9 | 90.0 | 35.8 |
| 4 2 −4 | 1.8056 | 50.51 | 4 | 35.0 | 1.1 | 40.4 | 14.4 |
| 11 1 −1 | 1.7987 | 50.71 | 4 | 64.9 | 3.7 | 37.5 | 12.4 |
| 2 2 −4 | 1.7892 | 51.00 | 4 | 15.9 | 0.2 | 21.4 | 4.0 |
| 9 1 −4 | 1.7822 | 51.22 | 4 | 72.8 | 4.5 | 23.3 | 4.7 |
| 8 2 1 | 1.7745 | 51.45 | 4 | 71.9 | 4.4 | 38.8 | 12.9 |
| 10 0 −4 | 1.7596 | 51.92 | 2 | 79.2 | 2.6 | 38.0 | 6.1 |
| 7 3 −1 | 1.7531 | 52.13 | 4 | 75.8 | 4.7 | 40.1 | 13.5 |
| 3 3 2 | 1.7516 | 52.18 | 4 | 46.9 | 1.8 | 29.5 | 7.3 |
| 11 1 −3 | 1.7455 | 52.37 | 4 | 43.7 | 1.5 | 27.7 | 6.4 |
| 3 3 −3 | 1.7355 | 52.70 | 4 | 64.8 | 3.4 | 30.1 | 7.5 |
| 1 3 −3 | 1.7178 | 53.29 | 4 | 40.2 | 1.3 | 22.2 | 4.0 |
| 7 3 0 | 1.7076 | 53.63 | 4 | 57.3 | 2.5 | 31.7 | 8.0 |
| 11 1 0 | 1.7015 | 53.84 | 4 | 57.0 | 2.5 | 23.5 | 4.4 |
| 8 2 −4 | 1.6683 | 55.00 | 4 | 36.2 | 0.9 | 41.8 | 13.5 |
| 1 3 3 | 1.6506 | 55.64 | 4 | 68.1 | 3.3 | 42.5 | 13.6 |
| 0 4 0 | 1.6265 | 56.54 | 2 | 97.0 | 3.2 | 59.9 | 13.2 |
| 7 3 1 | 1.5990 | 57.60 | 4 | 62.1 | 2.5 | 43.9 | 13.8 |
| 0 4 1 | 1.5945 | 57.77 | 4 | 26.7 | 0.5 | 25.1 | 4.5 |
| 12 0 −4 | 1.5763 | 58.51 | 2 | 86.1 | 2.3 | 53.3 | 9.9 |
| 13 1 −2 | 1.5575 | 59.28 | 4 | 49.2 | 1.5 | 23.7 | 3.8 |
| 6 2 3 | 1.5571 | 59.30 | 4 | 101.4 | 6.3 | 66.6 | 30.3 |
| 10 2 −4 | 1.5477 | 59.70 | 4 | 26.9 | 0.4 | 31.3 | 6.7 |
| 4 4 0 | 1.5420 | 59.94 | 4 | 49.7 | 1.5 | 34.5 | 8.0 |
| 10 2 1 | 1.5381 | 60.11 | 4 | 52.8 | 1.7 | 28.8 | 5.5 |
| 3 3 −4 | 1.5339 | 60.29 | 4 | 59.4 | 2.1 | 27.8 | 5.2 |
| 4 2 −5 | 1.5327 | 60.34 | 4 | 89.3 | 4.7 | 34.8 | 8.1 |
| 12 2 −2 | 1.5321 | 60.37 | 4 | 25.2 | 0.4 | 28.0 | 5.2 |
| 13 1 −3 | 1.5291 | 60.50 | 4 | 53.3 | 1.7 | 31.8 | 6.7 |
| 5 1 4 | 1.5271 | 60.58 | 4 | 67.8 | 2.7 | 27.9 | 5.2 |
| 6 2 −5 | 1.5216 | 60.83 | 4 | 77.8 | 3.5 | 35.6 | 8.4 |
| 12 2 −1 | 1.5137 | 61.18 | 4 | 56.8 | 1.8 | 23.9 | 3.7 |
| 0 4 2 | 1.5089 | 61.39 | 4 | 60.8 | 2.1 | 24.0 | 3.7 |
| 4 4 1 | 1.4831 | 62.58 | 4 | 19.8 | 0.2 | 34.3 | 7.4 |
| 7 3 −4 | 1.4804 | 62.71 | 4 | 13.7 | 0.1 | 26.6 | 4.4 |
| 4 2 4 | 1.4793 | 62.76 | 4 | 17.6 | 0.2 | 26.9 | 4.5 |
| 6 4 −1 | 1.4730 | 63.06 | 4 | 22.8 | 0.3 | 30.3 | 5.7 |
| 2 4 2 | 1.4608 | 63.65 | 4 | 56.3 | 1.7 | 29.9 | 5.5 |
| 11 1 −5 | 1.4590 | 63.73 | 4 | 38.3 | 0.8 | 40.6 | 10.1 |
| 13 1 0 | 1.4539 | 63.99 | 4 | 28.6 | 0.4 | 26.3 | 4.2 |
| 6 4 0 | 1.4529 | 64.04 | 4 | 63.9 | 2.1 | 26.9 | 4.4 |
| 12 2 0 | 1.4472 | 64.32 | 4 | 23.5 | 0.3 | 29.5 | 5.3 |
| 6 0 −6 | 1.4471 | 64.32 | 2 | 72.1 | 1.3 | 36.1 | 3.9 |
| 6 4 −2 | 1.4455 | 64.40 | 4 | 45.4 | 1.0 | 31.5 | 6.0 |
| 1 3 4 | 1.4451 | 64.42 | 4 | 48.3 | 1.2 | 27.1 | 4.4 |
| 11 3 −2 | 1.4251 | 65.44 | 4 | 51.2 | 1.3 | 29.4 | 5.1 |
| 9 1 3 | 1.4093 | 66.27 | 4 | 59.8 | 1.7 | 26.7 | 4.1 |
| 7 1 −6 | 1.4036 | 66.57 | 4 | 47.9 | 1.1 | 26.9 | 4.2 |
| 10 2 −5 | 1.4027 | 66.62 | 4 | 60.9 | 1.8 | 29.8 | 5.1 |
| 3 1 −6 | 1.3950 | 67.03 | 4 | 55.6 | 1.4 | 33.0 | 6.2 |
| 8 2 3 | 1.3934 | 67.12 | 4 | 54.7 | 1.4 | 26.2 | 3.9 |
| 6 4 1 | 1.3905 | 67.28 | 4 | 27.2 | 0.3 | 38.6 | 8.5 |
| 11 3 −3 | 1.3905 | 67.28 | 4 | 19.7 | 0.2 | 31.5 | 5.6 |
| 4 4 2 | 1.3877 | 67.44 | 4 | 46.1 | 1.0 | 29.8 | 5.0 |
| 6 4 −3 | 1.3776 | 68.00 | 4 | 32.2 | 0.5 | 45.1 | 11.4 |
| 7 1 4 | 1.3734 | 68.23 | 4 | 59.7 | 1.6 | 44.4 | 11.0 |
| 11 3 0 | 1.3679 | 68.54 | 4 | 47.8 | 1.0 | 47.0 | 12.3 |
| 2 2 5 | 1.3677 | 68.55 | 4 | 72.6 | 2.3 | 26.7 | 4.0 |
| 5 3 −5 | 1.3555 | 69.26 | 4 | 64.7 | 1.8 | 47.3 | 12.3 |
| 8 4 0 | 1.3506 | 69.55 | 4 | 58.3 | 1.5 | 27.6 | 4.1 |
| 15 1 −3 | 1.3503 | 69.57 | 4 | 45.8 | 0.9 | 28.7 | 4.5 |
| 3 3 −5 | 1.3501 | 69.58 | 4 | 63.5 | 1.7 | 49.2 | 13.2 |
| 1 1 −6 | 1.3497 | 69.60 | 4 | 51.1 | 1.1 | 34.0 | 6.3 |
| 12 2 1 | 1.3495 | 69.61 | 4 | 69.1 | 2.1 | 27.5 | 4.1 |
| 13 1 1 | 1.3491 | 69.63 | 4 | 20.0 | 0.2 | 26.6 | 3.8 |

### Limits

As a test, six supercells were drawn from the harmonic phonons' own distribution of displacements, with zero-point motion. This is the rms force that the harmonic constants miss in them, as a share of the whole, at the first of 100, 300 and 600 K where it passes 40%. The test's supercell is smaller than the phonons', and has harmonic constants of its own. A large share need not shift an element's mean frequency much.

| T (K) | All atoms of S1 | B | F | Na | Sb |
| --- | --- | --- | --- | --- | --- |
| 300 | 45% | 32% | 52% | 54% | 34% |

Texture, absorption, anomalous scattering and diffuse scattering are left out. Neutrons are strongly absorbed by natural B, and that absorption is left out. With the force constants interpolated between the supercell's own wave vectors, S1 has imaginary modes down to 0.31i THz, which are left out of any sum that meets them. At q = (−1/4, 0, −1/8) in the conventional cell's reciprocal axes, interpolation gives 0.31i THz, and a supercell that holds that wave vector gives 0.36 THz. So that mode is an artefact of the interpolation. False softness tends to overstate the atoms' thermal motion, and makes other values that hang on the lowest modes less sure. In S1 45% of the rms force at 300 K isn't harmonic, so its values at that temperature and above are rough. No separate long-range electric term is added to the phonons, so the splitting of longitudinal from transverse optical modes is missing at Γ and rough near it.

## Local structure and the atoms' vibrations of polymorph S1

The phonons here are calculated in the learned interatomic potential that was used for the structure search.

Total scattering and X-ray absorption fine structure see distances between atoms, blurred by vibration. Neighbours tend to move together, so the blur is less than their separate motions would give. For two atoms joined by the unit vector d, the mean square relative displacement is σ² = d·U₁·d + d·U₂·d − 2⟨(d·u₁)(d·u₂)⟩, where U is an atom's own mean square displacement and the last term is summed over all the phonons with their phases.

### Polymorph S1

The phonons are the learned potential's, from a supercell of 3344 atoms and a mesh of 10×6×6 wave vectors. Distances are those of its static structure, with no thermal expansion.

#### Near contacts

Each row is a set of contacts that symmetry makes equal, in the first shell of its two elements. Two elements are listed if their shortest distance is within 1.25 times the larger of their nearest-neighbour distances. A shell ends at the widest gap in their distances that begins within 1.35 times the shortest. σ² is in Å². The last column is the share of the two atoms' separate motion at 300 K that their moving together removes.

| Pair | Length (Å) | In the primitive cell | σ² at 20 K | σ² at 100 K | σ² at 200 K | σ² at 300 K | σ² at 450 K | σ² at 600 K | Correlation |
| --- | --- | --- | --- | --- | --- | --- | --- | --- | --- |
| B–F | 1.346 | 2 | 0.0021 | 0.0021 | 0.0021 | 0.0021 | 0.0022 | 0.0024 | 94% |
| B–F | 1.353 | 2 | 0.0021 | 0.0021 | 0.0021 | 0.0022 | 0.0023 | 0.0025 | 95% |
| B–F | 1.353 | 2 | 0.0021 | 0.0021 | 0.0022 | 0.0022 | 0.0023 | 0.0026 | 94% |
| B–F | 1.354 | 2 | 0.0021 | 0.0021 | 0.0021 | 0.0022 | 0.0023 | 0.0025 | 93% |
| B–F | 1.355 | 2 | 0.0021 | 0.0021 | 0.0021 | 0.0022 | 0.0023 | 0.0025 | 94% |
| B–F | 1.358 | 2 | 0.0022 | 0.0022 | 0.0022 | 0.0022 | 0.0024 | 0.0026 | 95% |
| B–F | 1.359 | 2 | 0.0022 | 0.0022 | 0.0022 | 0.0022 | 0.0024 | 0.0026 | 96% |
| B–F | 1.363 | 2 | 0.0022 | 0.0022 | 0.0022 | 0.0023 | 0.0024 | 0.0027 | 95% |
| B–F | 1.364 | 2 | 0.0022 | 0.0022 | 0.0022 | 0.0023 | 0.0024 | 0.0027 | 96% |
| B–F | 1.381 | 2 | 0.0024 | 0.0024 | 0.0025 | 0.0026 | 0.0028 | 0.0032 | 94% |
| B–F | 1.384 | 2 | 0.0024 | 0.0024 | 0.0025 | 0.0026 | 0.0029 | 0.0033 | 93% |
| B–F | 1.425 | 2 | 0.0028 | 0.0029 | 0.0030 | 0.0033 | 0.0038 | 0.0045 | 90% |
| B–F | 1.450 | 2 | 0.0031 | 0.0032 | 0.0034 | 0.0037 | 0.0043 | 0.0051 | 87% |
| B–F | 1.520 | 2 | 0.0038 | 0.0039 | 0.0043 | 0.0048 | 0.0059 | 0.0072 | 85% |
| B–F | 1.541 | 2 | 0.0041 | 0.0042 | 0.0046 | 0.0053 | 0.0067 | 0.0082 | 86% |
| B–F | 1.563 | 2 | 0.0049 | 0.0052 | 0.0059 | 0.0070 | 0.0091 | 0.0115 | 80% |
| Na–F | 2.255 | 2 | 0.0060 | 0.0073 | 0.0108 | 0.0149 | 0.0214 | 0.0281 | 68% |
| Na–F | 2.261 | 2 | 0.0060 | 0.0073 | 0.0108 | 0.0149 | 0.0214 | 0.0280 | 66% |
| Na–F | 2.350 | 2 | 0.0076 | 0.0101 | 0.0161 | 0.0228 | 0.0332 | 0.0438 | 56% |
| Na–F | 2.359 | 2 | 0.0078 | 0.0103 | 0.0163 | 0.0230 | 0.0335 | 0.0442 | 58% |
| Na–F | 2.386 | 2 | 0.0089 | 0.0126 | 0.0207 | 0.0296 | 0.0434 | 0.0574 | 59% |
| Na–F | 2.433 | 2 | 0.0101 | 0.0168 | 0.0294 | 0.0427 | 0.0630 | 0.0836 | 42% |
| Na–F | 2.786 | 2 | 0.0151 | 0.0307 | 0.0563 | 0.0830 | 0.1234 | 0.1641 | 2% |
| Na–F | 2.882 | 2 | 0.0157 | 0.0341 | 0.0632 | 0.0932 | 0.1388 | 0.1845 | −6% |
| Sb–F | 1.884 | 2 | 0.0016 | 0.0017 | 0.0017 | 0.0019 | 0.0022 | 0.0027 | 93% |
| Sb–F | 2.057 | 2 | 0.0027 | 0.0031 | 0.0039 | 0.0051 | 0.0070 | 0.0091 | 85% |
| Sb–F | 2.184 | 2 | 0.0034 | 0.0043 | 0.0064 | 0.0088 | 0.0125 | 0.0164 | 68% |
| Sb–F | 2.269 | 2 | 0.0040 | 0.0055 | 0.0087 | 0.0122 | 0.0177 | 0.0234 | 59% |

Where a shell is narrow, a measurement sees its thermal σ² and the static variance of its lengths added together. By kind, and split at any gap of over 0.2 Å, these are:

| Pair | Contacts in the primitive cell | Mean length (Å) | Static variance (Å²) | Thermal σ² at 20 K (Å²) | At 300 K | Range of lengths (Å) | Range of σ² at 300 K |
| --- | --- | --- | --- | --- | --- | --- | --- |
| B–F | 32 | 1.404 | 0.0051 | 0.0027 | 0.0031 | 1.346 to 1.563 | 0.0021 to 0.0070 |
| Na–F from 2.25 Å | 12 | 2.341 | 0.0041 | 0.0077 | 0.0246 | 2.255 to 2.433 | 0.0149 to 0.0427 |
| Na–F from 2.79 Å | 4 | 2.834 | 0.0023 | 0.0154 | 0.0881 | 2.786 to 2.882 | 0.0830 to 0.0932 |
| Sb–F | 8 | 2.099 | 0.0210 | 0.0030 | 0.0070 | 1.884 to 2.269 | 0.0019 to 0.0122 |

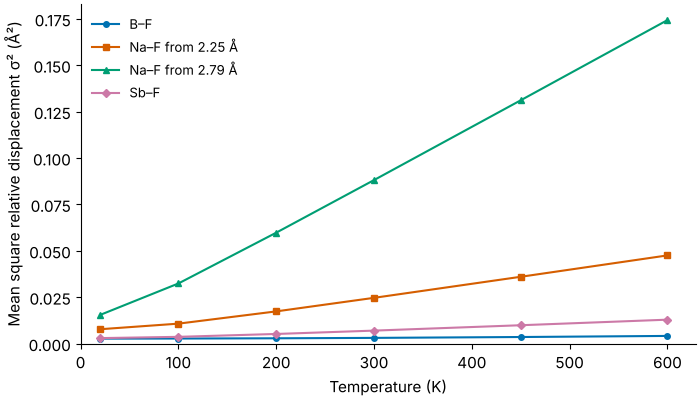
The mean σ² of each kind of near contact in S1. A stiff bond has a small value that rises slowly.

#### Pair distribution

Every pair within 13.5 Å adds a Gaussian of variance σ² at its distance. With ρᵢⱼ(r) the pairs of two elements per Å and per atom, each counted from both of its atoms, ρ the atoms per Å³ and w an element's weight, G(r) = Σ wᵢ·wⱼ·ρᵢⱼ(r)/(⟨w⟩²·r) − 4πr·ρ. Here ρ = 1/12.249. For X-rays w is taken as the atomic number, and for neutrons it is the natural element's scattering length in pymatgen's table. At 300 K, in 1/Å²:

| r (Å) | X-rays | neutrons |
| --- | --- | --- |
| 1.20 | −1.22 | −1.21 |
| 1.30 | −0.06 | 1.64 |
| 1.40 | 0.72 | 3.59 |
| 1.50 | −0.94 | −0.14 |
| 1.60 | −1.36 | −0.99 |
| 1.70 | −1.70 | −1.64 |
| 1.80 | −1.54 | −1.77 |
| 1.90 | −0.02 | −1.48 |
| 2.00 | −0.98 | −1.76 |
| 2.10 | −0.22 | −1.49 |
| 2.20 | 1.61 | 1.09 |
| 2.30 | 3.70 | 4.27 |
| 2.40 | 0.21 | −0.16 |
| 2.50 | −0.61 | −1.18 |
| 2.60 | −0.29 | −0.61 |
| 2.70 | −0.09 | −0.09 |
| 2.80 | −0.12 | 0.02 |
| 2.90 | −0.33 | −0.19 |
| 3.00 | −0.62 | −0.39 |
| 3.10 | −0.89 | −0.53 |
| 3.20 | −1.11 | −0.63 |
| 3.30 | −1.27 | −0.67 |
| 3.40 | −1.14 | −0.50 |
| 3.50 | −0.62 | −0.13 |
| 3.60 | −0.39 | 0.02 |
| 3.70 | −0.45 | −0.01 |
| 3.80 | −0.39 | 0.01 |
| 3.90 | −0.35 | −0.01 |
| 4.00 | −0.21 | 0.08 |
| 4.10 | 0.19 | 0.36 |
| 4.20 | 0.94 | 0.83 |
| 4.30 | 1.71 | 1.25 |
| 4.40 | 1.89 | 1.34 |
| 4.50 | 1.94 | 1.13 |
| 4.60 | 2.14 | 0.80 |
| 4.70 | 1.69 | 0.44 |
| 4.80 | 0.63 | 0.12 |
| 4.90 | −0.18 | −0.16 |
| 5.00 | −0.57 | −0.37 |
| 5.10 | −0.73 | −0.46 |
| 5.20 | −0.73 | −0.43 |
| 5.30 | −0.57 | −0.31 |
| 5.40 | −0.33 | −0.19 |
| 5.50 | −0.24 | −0.18 |
| 5.60 | −0.49 | −0.27 |
| 5.70 | −0.93 | −0.38 |
| 5.80 | −1.31 | −0.48 |
| 5.90 | −1.47 | −0.56 |
| 6.00 | −1.40 | −0.55 |
| 6.10 | −1.09 | −0.43 |
| 6.20 | −0.37 | −0.16 |
| 6.30 | 0.98 | 0.25 |
| 6.40 | 2.32 | 0.64 |
| 6.50 | 2.44 | 0.80 |
| 6.60 | 1.67 | 0.73 |
| 6.70 | 1.04 | 0.56 |
| 6.80 | 0.62 | 0.34 |
| 6.90 | 0.13 | 0.10 |
| 7.00 | −0.39 | −0.10 |
| 7.10 | −0.70 | −0.16 |
| 7.20 | −0.69 | −0.12 |
| 7.30 | −0.51 | −0.07 |
| 7.40 | −0.41 | −0.11 |
| 7.50 | −0.51 | −0.22 |
| 7.60 | −0.72 | −0.32 |
| 7.70 | −0.94 | −0.40 |
| 7.80 | −1.08 | −0.41 |
| 7.90 | −1.05 | −0.35 |
| 8.00 | −0.79 | −0.23 |

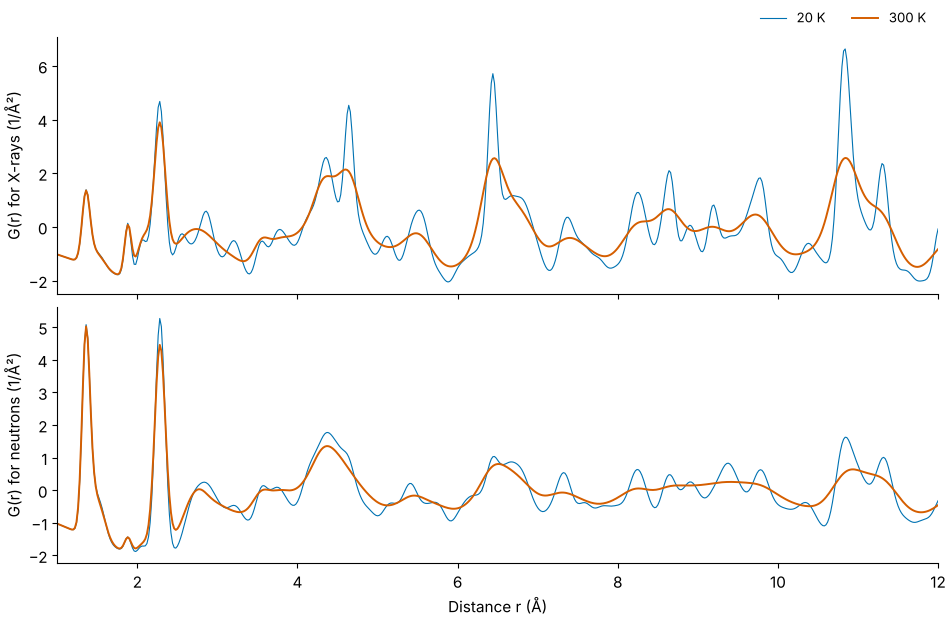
The reduced pair distribution function of S1 at 20 and 300 K, weighted for X-rays and for neutrons. The peaks' widths come from harmonic vibration alone, with no instrument's blur.

#### Kinetic energies and isotopes

An atom's kinetic energy K is half of its share of every mode's energy, and its mean force constant is its mass times its mean square angular frequency. K exceeds the classical 3kT/2 by an amount that, when hot, goes as the force constant over the mass, so among one element's sites the stiffest draws the heavy isotopes most. Modes too soft to count elsewhere are given their classical energy here. For a nominal isotope one unit heavier than the element's mean mass m, whether or not it has one, ln β = (K/kT − 3/2)/(m + 1), to first order in the mass. For the first site below at 300 K that is (90.339/25.852 − 1.5)/(10.81 + 1) = 168.88×10⁻³. Between two phases at equilibrium the difference of their 1000 ln β is the vibrational part of the fractionation, per thousand. In the heaviest elements the nucleus's size matters more.

| Element | Atoms | Nearest neighbour (Å) | K at 20 K (meV) | K at 300 K | K at 600 K | Force constant (N/m) | 1000 ln β at 300 K | At 600 K |
| --- | --- | --- | --- | --- | --- | --- | --- | --- |
| B | 2 | 1.355 | 85.283 | 90.339 | 109.749 | 613 | 168.88 | 52.72 |
| B | 2 | 1.346 | 84.208 | 90.084 | 110.034 | 625 | 168.04 | 53.19 |
| B | 2 | 1.353 | 84.653 | 90.359 | 110.093 | 624 | 168.95 | 53.28 |
| B | 2 | 1.353 | 83.160 | 89.349 | 109.613 | 618 | 165.64 | 52.50 |
| F | 2 | 1.364 | 32.476 | 52.088 | 85.261 | 248 | 25.74 | 7.45 |
| F | 2 | 1.381 | 33.267 | 51.719 | 84.910 | 235 | 25.03 | 7.11 |
| F | 2 | 1.384 | 33.484 | 51.640 | 84.845 | 232 | 24.88 | 7.05 |
| F | 2 | 1.363 | 33.904 | 52.466 | 85.478 | 256 | 26.48 | 7.66 |
| F | 2 | 1.520 | 36.659 | 52.521 | 85.060 | 234 | 26.58 | 7.26 |
| F | 2 | 1.354 | 34.133 | 52.903 | 85.794 | 267 | 27.32 | 7.97 |
| F | 2 | 1.353 | 33.707 | 52.786 | 85.734 | 265 | 27.10 | 7.91 |
| F | 2 | 1.346 | 34.133 | 52.931 | 85.851 | 270 | 27.38 | 8.02 |
| F | 2 | 1.353 | 33.501 | 52.685 | 85.679 | 264 | 26.90 | 7.86 |
| F | 2 | 1.358 | 33.078 | 52.347 | 85.436 | 255 | 26.25 | 7.62 |
| F | 2 | 1.450 | 32.290 | 50.062 | 83.726 | 193 | 21.83 | 5.97 |
| F | 2 | 1.425 | 32.789 | 50.607 | 84.089 | 205 | 22.88 | 6.32 |
| F | 2 | 1.563 | 29.366 | 47.871 | 82.424 | 151 | 17.59 | 4.71 |
| F | 2 | 1.355 | 34.469 | 53.111 | 85.913 | 271 | 27.72 | 8.08 |
| F | 2 | 1.359 | 33.747 | 52.493 | 85.513 | 257 | 26.53 | 7.70 |
| F | 2 | 1.884 | 28.811 | 48.177 | 82.663 | 159 | 18.18 | 4.94 |
| Na | 2 | 2.255 | 14.858 | 40.960 | 78.671 | 41 | 3.52 | 0.90 |
| Sb | 2 | 1.884 | 13.431 | 41.503 | 79.018 | 290 | 0.86 | 0.23 |

### Limits

As a test, six supercells were drawn from the harmonic phonons' own distribution of displacements, with zero-point motion. This is the rms force that the harmonic constants miss in them, as a share of the whole, at the first of 100, 300 and 600 K where it passes 40%. The test's supercell is smaller than the phonons', and has harmonic constants of its own. A large share need not shift an element's mean frequency much.

| T (K) | All atoms of S1 | B | F | Na | Sb |
| --- | --- | --- | --- | --- | --- |
| 300 | 45% | 32% | 52% | 54% | 34% |

The motion is harmonic, so the peaks are symmetric. These values have no error bar of their own. With the force constants interpolated between the supercell's own wave vectors, S1 has imaginary modes down to 0.31i THz, which are left out of any sum that meets them. At q = (−1/4, 0, −1/8) in the conventional cell's reciprocal axes, interpolation gives 0.31i THz, and a supercell that holds that wave vector gives 0.36 THz. So that mode is an artefact of the interpolation. False softness tends to overstate the atoms' thermal motion, and makes other values that hang on the lowest modes less sure. In S1 45% of the rms force at 300 K isn't harmonic, so its values at that temperature and above are rough. No separate long-range electric term is added to the phonons, so the splitting of longitudinal from transverse optical modes is missing at Γ and rough near it. Neutrons are strongly absorbed by natural B, and that absorption is left out.

## Optical properties of NaB4SbF16 in polymorph S1

It is one ordered structure, in space group Cc.

#### Set-up

The cell has 44 atoms, and these vectors in Å, which fix the axes x, y and z and all fractional coordinates: a₁ = (0.0000, 6.4119, 0.0000); a₂ = (-3.0820, 0.0000, 7.9772); a₃ = (10.2095, -3.2059, 0.0132). The ground state is that of r²SCAN+rVV10 in VASP, at 600 eV on a 4×3×3 mesh, with 292 valence electrons.

```
       N       E                     dE             d eps       ncg     rms          rms(c)
DAV:   1    -0.336324764929E+03   -0.33632E+03   -0.90664E+00 13560   0.226E+01    0.271E+00
DAV:   2    -0.336193931197E+03    0.13083E+00   -0.76636E-01 13407   0.835E+00    0.120E+00
DAV:   3    -0.336189504875E+03    0.44263E-02   -0.19418E-01 13704   0.287E+00    0.655E-01
DAV:   4    -0.336189415139E+03    0.89737E-04   -0.24577E-02 14055   0.146E+00    0.322E-01
DAV:   5    -0.336188006295E+03    0.14088E-02   -0.48326E-03 13074   0.639E-01    0.720E-02
DAV:   6    -0.336187777077E+03    0.22922E-03   -0.15850E-03 14082   0.305E-01    0.380E-02
DAV:   7    -0.336187627405E+03    0.14967E-03   -0.22108E-04 11970   0.158E-01    0.225E-02
DAV:   8    -0.336187561803E+03    0.65602E-04   -0.11249E-04  9501   0.110E-01    0.216E-02
DAV:   9    -0.336187578860E+03   -0.17058E-04   -0.13983E-04  9999   0.900E-02    0.717E-03
DAV:  10    -0.336187587753E+03   -0.88929E-05   -0.15406E-05  5451   0.586E-02
   1 F= -.33618759E+03 E0= -.33618759E+03  d E =-.103394E-17
```

Its density was then held while many empty bands were found on other meshes. ε₂ is the sum of the squared dipoles of all the vertical transitions at each energy, integrated by tetrahedra, and ε₁ follows from it by the Kramers–Kronig relation. This treats electrons and holes as independent, so it has no excitons, no local fields and no transitions that need a phonon. These are the optical run's main settings.

```
ENCUT = 600
NBANDS = 302
ISMEAR = -5
SIGMA = 0.03
METAGGA = R2SCAN
LUSE_VDW = True
BPARAM = 11.95
CPARAM = 0.0093
ICHARG = 11
LOPTICS = True
OMEGAMAX = 120
NEDOS = 12001
CSHIFT = 1e-06
```

#### Convergence

On the 3×2×2 mesh VASP's real part begins with the static tensor:

```
  frequency dependent      REAL DIELECTRIC FUNCTION (independent particle, no local field effects) density-density
     E(ev)        X           Y           Z          XY          YZ          ZX
    0.000000    2.004557    1.997094    1.962377    0.000000   -0.000000   -0.014529
```

On the 4×3×3 mesh VASP's real part begins with the static tensor:

```
  frequency dependent      REAL DIELECTRIC FUNCTION (independent particle, no local field effects) density-density
     E(ev)        X           Y           Z          XY          YZ          ZX
    0.000000    2.017001    2.011598    1.978233   -0.000000   -0.000000   -0.014211
```

| Mesh | Distinct points | Bands | Complete to (eV) | Least direct gap (eV) | ε₁(0) along x | Along y | Along z | Mean |
| --- | --- | --- | --- | --- | --- | --- | --- | --- |
| 3×2×2 | 8 | 315 | 30.06 | 6.326 | 2.005 | 1.997 | 1.962 | 1.988 |
| 4×3×3 | 19 | 330 | 31.35 | 6.284 | 2.017 | 2.012 | 1.978 | 2.002 |

A run is complete up to its top band's lowest level, measured from the valence top. VASP rounds the number of bands up to suit its processors, so two meshes can have unlike numbers. The finer mesh is the one used from here on. As a check, the static limit was also summed directly from the dipoles at the mesh's points, as ε = 1 + (8π e²/V) Σ w r²/ΔE, where r² is the squared dipole as a mean over x, y and z, with e² = 14.400 eV Å, V = 522.46 Å³ and w each point's weight with its spins. That gives 2.002, against 2.002 from VASP. Up to 28 eV, where both runs are complete, this sum is 1.926 on the coarser mesh and 1.925 on the finer. The table shows how this sum and the oscillator strengths build up with the transitions' energy.

| Up to (eV) | ε₁(0) so far | Electrons' worth of strength |
| --- | --- | --- |
| 7 | 1.087 | 1.48 |
| 8 | 1.190 | 3.67 |
| 9 | 1.253 | 5.41 |
| 10 | 1.293 | 6.75 |
| 11 | 1.317 | 7.74 |
| 12 | 1.354 | 9.60 |
| 13 | 1.387 | 11.55 |
| 14 | 1.426 | 14.31 |
| 16 | 1.520 | 22.29 |
| 18 | 1.618 | 33.08 |
| 20 | 1.719 | 46.82 |
| 22 | 1.799 | 60.20 |
| 24 | 1.859 | 72.19 |
| 26 | 1.898 | 81.24 |
| 28 | 1.925 | 88.83 |
| 30 | 1.947 | 95.84 |
| all | 2.002 | 125.25 |

A complete set of bands would give about the cell's 292 electrons, so 167 are missing, all in transitions above 31.35 eV. One electron's strength at the energy ΔE adds (4π e² ħ²/mV)/ΔE² = 2.64 eV²/ΔE² to the static permittivity. So the permittivity here is too low, by at most 167 × 2.64/31.35² = 0.45, and by less as far as those transitions lie higher.

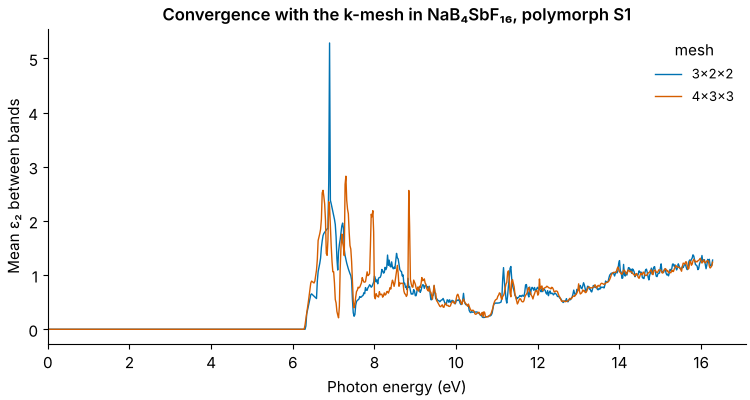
The mean ε₂ of transitions between bands on each k-mesh, as calculated, with no shift and no further smoothing.

#### The gap

The band edges were sought on the finer mesh and in a further run at the held density, at Γ and at the band edges' own points. These are VASP's levels in eV round the gap, where the edges and the least direct gap lie.

```
 k-point     1 :       0.5000    0.0000    0.0000
  band No.  band energies     occupation
    145      -2.4032      2.00000
    146      -1.8600      2.00000
    147       4.4235      0.00000
    148       4.6724      0.00000
```

So r²SCAN+rVV10 has the valence top at (0.5, 0, 0) and the conduction bottom at (0.5, 0, 0), and its gap is 4.4235 − (-1.8600) = 6.284 eV. The least direct gap is 6.284 eV, at (0.5, 0, 0).

A semilocal functional tends to make gaps too narrow, so the levels were calculated again in the hybrid HSE06. A gap needs fewer k-points than a spectrum does. It was run at 500 eV on a 2×2×2 mesh, with the band edges' own points added at no weight where the mesh lacks them. r²SCAN was run first with the same settings and no rVV10, to give the starting orbitals and a gap to compare with.

```
 k-point     2 :       0.5000    0.0000    0.0000
  band No.  band energies     occupation
    145      -2.4026      2.00000
    146      -1.8594      2.00000
    147       4.4453      0.00000
    148       4.6926      0.00000
```

Its gap is 4.4453 − (-1.8594) = 6.305 eV, and its least direct gap among these few points 6.305 eV. The hybrid then took these settings and cycles.

```
ENCUT = 500
NBANDS = 160
GGA = PE
LHFCALC = True
HFSCREEN = 0.20787
PRECFOCK = Fast
```

```
       N       E                     dE             d eps       ncg     rms          rms(c)
DAV:   1    -0.303642325987E+03   -0.30364E+03   -0.34586E+00  3340   0.108E+01    0.106E+00
DAV:   2    -0.303667967138E+03   -0.25641E-01   -0.20540E-01  3750   0.254E+00    0.892E-01
DAV:   3    -0.303661100048E+03    0.68671E-02   -0.12271E-02  3060   0.649E-01    0.592E-01
DAV:   4    -0.303658434170E+03    0.26659E-02   -0.47607E-03  2060   0.464E-01    0.399E-01
DAV:   5    -0.303657504847E+03    0.92932E-03   -0.21124E-03  1580   0.512E-01    0.287E-01
DAV:   6    -0.303657096460E+03    0.40839E-03   -0.12689E-03  1280   0.501E-01    0.210E-01
DAV:   7    -0.303656983095E+03    0.11337E-03   -0.15516E-03  1300   0.503E-01
   1 F= -.30365698E+03 E0= -.30365698E+03  d E =-.132736E-14
```

These are its levels at every point that was run.

```
 k-point     1 :       0.0000    0.0000    0.0000
  band No.  band energies     occupation
    145      -3.3656      2.00000
    146      -2.5457      2.00000
    147       4.8315      0.00000
    148       5.1495      0.00000
 k-point     2 :       0.5000    0.0000    0.0000
  band No.  band energies     occupation
    145      -3.1588      2.00000
    146      -2.5062      2.00000
    147       4.6952      0.00000
    148       4.9577      0.00000
 k-point     3 :       0.0000    0.5000    0.0000
  band No.  band energies     occupation
    145      -2.9884      2.00000
    146      -2.9883      2.00000
    147       5.1172      0.00000
    148       5.1172      0.00000
 k-point     4 :       0.5000    0.5000    0.0000
  band No.  band energies     occupation
    145      -2.8902      2.00000
    146      -2.8840      2.00000
    147       4.9185      0.00000
    148       4.9237      0.00000
 k-point     5 :       0.0000    0.0000    0.5000
  band No.  band energies     occupation
    145      -3.2914      2.00000
    146      -2.5471      2.00000
    147       4.8329      0.00000
    148       5.1335      0.00000
 k-point     6 :       0.0000    0.5000    0.5000
  band No.  band energies     occupation
    145      -2.9799      2.00000
    146      -2.9799      2.00000
    147       5.1066      0.00000
    148       5.1066      0.00000
```

The valence top lies at (0.5, 0, 0) and the conduction bottom at (0.5, 0, 0), so the gap is 4.6952 − (-2.5062) = 7.201 eV. Among these points the least direct gap is 7.201 eV, at (0.5, 0, 0). At the same settings the hybrid thus changes the gap by +0.897 eV. Those settings, with no rVV10, a lower cutoff and fewer points, take the gap from r²SCAN+rVV10's 6.284 to 6.305 eV, which no error bar here covers. Against the gap of the spectrum's own bands, HSE06's lies 7.2014 − 6.2835 = 0.9179 eV higher. Moving all their empty levels up by that puts their least direct gap at 6.284 + 0.918 = 7.20 eV.

For an error bar both were run again on a 2×2×1 mesh. First r²SCAN, then HSE06:

```
 k-point     2 :       0.5000    0.0000    0.0000
  band No.  band energies     occupation
    145      -2.4026      2.00000
    146      -1.8594      2.00000
    147       4.4453      0.00000
    148       4.6926      0.00000
```

```
 k-point     2 :       0.5000    0.0000    0.0000
  band No.  band energies     occupation
    145      -3.1575      2.00000
    146      -2.5049      2.00000
    147       4.6959      0.00000
    148       4.9585      0.00000
```

Here the gaps are 4.4453 − (-1.8594) = 6.305 eV and 4.6959 − (-2.5049) = 7.201 eV, so the hybrid's change is +0.896 eV. HSE06's gaps on the two meshes differ by |7.2014 − 7.2008| = 0.0006 eV.

Heavy atoms' orbitals make up part of the band edges, so r²SCAN was also run with spinors and spin–orbit coupling, self-consistently on a 2×2×2 mesh with the band edges' own points added. Without the coupling it gave edges that are already printed above. These are the edges with it, where each level holds one electron.

```
 k-point     2 :       0.5000    0.0000    0.0000
  band No.  band energies     occupation
    289      -2.4021      1.00000
    290      -2.4021      1.00000
    291      -1.8622      1.00000
    292      -1.8622      1.00000
    293       4.2026      0.00000
    294       4.2026      0.00000
    295       4.5652      0.00000
    296       4.5652      0.00000
```

The gap goes from 4.4453 − (-1.8594) = 6.305 eV to 4.2026 − (-1.8622) = 6.065 eV, a change of -0.240 eV. Added to HSE06's gap, that gives 6.96 eV. The spectrum below leaves the coupling out.

#### Which transitions are allowed

A transition's oscillator strength along an axis is f = ΔE |r|² / (ħ²/2m), with r the dipole between its two states, read from VASP's file WAVEDER. It is added up over degenerate levels, for one spin. ħ²/2m is 3.810 eV Å². Here and below, physical constants are CODATA's. V1 is the highest filled band and C1 the lowest empty one. Here a transition counts as allowed if f reaches 0.05 along some axis, as forbidden if it stays under 0.001, and as weak in between. These are the lowest at the points of the further run, among those from at most the 11 highest filled bands to at most the 7 lowest empty ones, with r²SCAN+rVV10's own energies.

At (0.5, 0, 0):

| ΔE (eV) | From | To | r² along x, y, z (Å²) | f along x | f along y | f along z | Kind |
| --- | --- | --- | --- | --- | --- | --- | --- |
| 6.284 | V1 (F p 57%, Sb s 26% and Sb p 13%) | C1 (Sb p 71% and F p 13%) | 0.3353, 0.0000, 0.3036 | 0.5530 | 0.0001 | 0.5008 | allowed |
| 6.532 | V1 (F p 57%, Sb s 26% and Sb p 13%) | C2 (Sb p 70% and F p 15%) | 0.0000, 0.5424, 0.0000 | 0.0000 | 0.9301 | 0.0000 | allowed |
| 6.655 | V1 (F p 57%, Sb s 26% and Sb p 13%) | C3 (Sb p 67% and F p 18%) | 0.1927, 0.0000, 0.0025 | 0.3366 | 0.0000 | 0.0043 | allowed |
| 6.827 | V2 (F p 68% and Sb s 24%) | C1 (Sb p 71% and F p 13%) | 0.0000, 0.1972, 0.0001 | 0.0000 | 0.3533 | 0.0002 | allowed |
| 6.894 | V1 (F p 57%, Sb s 26% and Sb p 13%) | C4 (Sb p 65% and F p 20%) | 0.0003, 0.0040, 0.0001 | 0.0005 | 0.0073 | 0.0002 | weak |
| 7.038 | V3 (F p 100%) | C1 (Sb p 71% and F p 13%) | 0.0006, 0.0000, 0.0000 | 0.0011 | 0.0000 | 0.0000 | weak |
| 7.076 | V2 (F p 68% and Sb s 24%) | C2 (Sb p 70% and F p 15%) | 0.0026, 0.0001, 0.0341 | 0.0048 | 0.0002 | 0.0633 | allowed |
| 7.141 | V4 (F p 100%) | C1 (Sb p 71% and F p 13%) | 0.0000, 0.0001, 0.0000 | 0.0000 | 0.0001 | 0.0000 | forbidden |
| 7.198 | V2 (F p 68% and Sb s 24%) | C3 (Sb p 67% and F p 18%) | 0.0006, 0.3327, 0.0000 | 0.0012 | 0.6286 | 0.0000 | allowed |
| 7.283 | V5 (F p 99%) | C1 (Sb p 71% and F p 13%) | 0.0002, 0.0004, 0.0000 | 0.0003 | 0.0007 | 0.0000 | forbidden |
| 7.287 | V3 (F p 100%) | C2 (Sb p 70% and F p 15%) | 0.0000, 0.0000, 0.0001 | 0.0000 | 0.0000 | 0.0001 | forbidden |
| 7.300 | V6 (F p 100%) | C1 (Sb p 71% and F p 13%) | 0.0011, 0.0050, 0.0000 | 0.0021 | 0.0096 | 0.0001 | weak |

At Γ:

| ΔE (eV) | From | To | r² along x, y, z (Å²) | f along x | f along y | f along z | Kind |
| --- | --- | --- | --- | --- | --- | --- | --- |
| 6.445 | V1 (F p 57%, Sb s 27% and Sb p 13%) | C1 (Sb p 70% and F p 15%) | 0.4919, 0.0000, 0.3287 | 0.8322 | 0.0000 | 0.5560 | allowed |
| 6.750 | V1 (F p 57%, Sb s 27% and Sb p 13%) | C2 (Sb p 69% and F p 18%) | 0.0000, 0.3610, 0.0000 | 0.0000 | 0.6396 | 0.0000 | allowed |
| 6.879 | V1 (F p 57%, Sb s 27% and Sb p 13%) | C3 (Sb p 68% and F p 18%) | 0.0657, 0.0000, 0.1177 | 0.1186 | 0.0000 | 0.2125 | allowed |
| 6.884 | V1 (F p 57%, Sb s 27% and Sb p 13%) | C4 (Sb p 65% and F p 19%) | 0.0000, 0.0593, 0.0000 | 0.0000 | 0.1072 | 0.0000 | allowed |
| 7.105 | V2 (F p 72% and Sb s 20%) | C1 (Sb p 70% and F p 15%) | 0.0000, 0.0146, 0.0000 | 0.0000 | 0.0272 | 0.0000 | weak |
| 7.156 | V3 (F p 100%) | C1 (Sb p 70% and F p 15%) | 0.0001, 0.0000, 0.0009 | 0.0002 | 0.0000 | 0.0018 | weak |
| 7.259 | V4 (F p 99%) | C1 (Sb p 70% and F p 15%) | 0.0000, 0.0010, 0.0000 | 0.0000 | 0.0019 | 0.0000 | weak |
| 7.373 | V5 (F p 100%) | C1 (Sb p 70% and F p 15%) | 0.0001, 0.0000, 0.0020 | 0.0001 | 0.0000 | 0.0039 | weak |
| 7.411 | V2 (F p 72% and Sb s 20%) | C2 (Sb p 69% and F p 18%) | 0.0780, 0.0000, 0.0136 | 0.1516 | 0.0000 | 0.0264 | allowed |
| 7.445 | V6 (F p 99%) | C1 (Sb p 70% and F p 15%) | 0.0000, 0.0050, 0.0000 | 0.0000 | 0.0098 | 0.0000 | weak |
| 7.454 | V7 (F p 100%) | C1 (Sb p 70% and F p 15%) | 0.0029, 0.0000, 0.0001 | 0.0057 | 0.0000 | 0.0001 | weak |
| 7.461 | V3 (F p 100%) | C2 (Sb p 69% and F p 18%) | 0.0000, 0.0001, 0.0000 | 0.0000 | 0.0002 | 0.0000 | forbidden |

The lowest transition, at (0.5, 0, 0), goes from F p 57%, Sb s 26% and Sb p 13% to Sb p 71% and F p 13%. It is allowed, with f = 0.553 along x.

#### The spectrum

These are rows of VASP's imaginary part, every 0.1 eV and then every 0.5, on the 4×3×3 mesh, from just under the gap, before any shift.

```
  frequency dependent IMAGINARY DIELECTRIC FUNCTION (independent particle, no local field effects) density-density
     E(ev)      X         Y         Z        XY        YZ        ZX
    6.000000    0.000000    0.000000    0.000000    0.000000    0.000000    0.000000
    6.100000    0.000000    0.000000    0.000000    0.000000    0.000000    0.000000
    6.200000    0.000000    0.000000    0.000000    0.000000    0.000000    0.000000
    6.300000    0.140237    0.002502    0.109085    0.000000   -0.000000   -0.119643
    6.400000    1.079348    0.023841    0.762548    0.000000   -0.000000   -0.863954
    6.500000    1.576836    0.039270    0.981495    0.000000   -0.000000   -1.152908
    6.600000    1.558091    1.183207    0.844825   -0.000000   -0.000000   -1.016273
    6.700000    2.367453    2.582471    0.836475   -0.000000   -0.000000   -0.990355
    6.800000    2.607978    3.128384    0.489373   -0.000000   -0.000000   -0.499776
    6.900000    2.241584    4.326692    0.269519   -0.000000   -0.000000    0.303115
    7.000000    0.675023    2.325609    0.334366   -0.000000   -0.000000    0.238271
    7.100000    0.156077    0.420629    0.223737   -0.000000   -0.000000    0.050474
    7.200000    2.010618    3.218856    0.211169   -0.000000   -0.000000    0.120505
    7.300000    6.371368    1.862557    0.368069    0.000000    0.000000    0.666442
    7.400000    3.161208    1.296495    0.159166    0.000000    0.000000    0.488573
    7.500000    0.438375    0.313006    0.416546    0.000000    0.000000    0.148917
    7.600000    0.277391    0.141404    1.959459    0.000000    0.000000    0.226854
    7.700000    0.569466    0.459297    1.960562    0.000000    0.000000    0.235534
    7.800000    0.475815    0.475597    1.960357    0.000000    0.000000    0.190830
    7.900000    0.574871    0.463484    3.346368    0.000000    0.000000    0.266699
    8.000000    0.624154    0.546148    0.647947    0.000000    0.000000    0.031159
    8.100000    0.464907    0.761145    0.530526   -0.000000   -0.000000    0.028970
    8.200000    0.443151    0.780182    0.553394   -0.000000   -0.000000    0.084534
    8.300000    0.607239    0.748898    0.694481   -0.000000   -0.000000    0.015954
    8.400000    0.637707    0.749130    0.712112   -0.000000    0.000000    0.125084
    8.500000    0.837575    0.920987    0.891186    0.000000    0.000000    0.308951
    8.600000    0.614507    0.880921    0.809568   -0.000000    0.000000    0.263395
    8.700000    0.900216    0.926185    0.695446    0.000000    0.000000    0.148722
    8.800000    0.732022    0.681667    0.518648    0.000000   -0.000000    0.023264
    8.900000    0.779049    0.581101    1.204407    0.000000    0.000000    0.098644
    9.000000    0.477972    0.656491    1.274741   -0.000000    0.000000    0.086268
    9.100000    0.506269    0.756975    1.228738   -0.000000    0.000000    0.051334
    9.200000    0.819692    0.821151    1.094836   -0.000000    0.000000   -0.105417
    9.300000    0.742178    0.633692    0.794347    0.000000    0.000000   -0.028507
    9.400000    0.788978    0.692102    0.384175    0.000000   -0.000000    0.059429
    9.500000    0.822620    0.622902    0.348624    0.000000   -0.000000   -0.088739
    9.600000    0.494591    0.402476    0.357758    0.000000   -0.000000   -0.029892
    9.700000    0.463846    0.342579    0.390176    0.000000   -0.000000   -0.122214
    9.800000    0.381851    0.462153    0.482057   -0.000000   -0.000000   -0.078987
    9.900000    0.369843    0.620319    0.476060   -0.000000   -0.000000   -0.045502
   10.000000    0.406337    0.631349    0.645727   -0.000000   -0.000000   -0.085687
   10.100000    0.535872    0.446415    0.633817    0.000000    0.000000   -0.047824
   10.200000    0.400953    0.620206    0.499221   -0.000000   -0.000000   -0.009689
   10.300000    0.372570    0.348635    0.824468   -0.000000    0.000000   -0.080196
   10.400000    0.272356    0.326150    0.466088   -0.000000    0.000000   -0.001889
   10.500000    0.242679    0.276467    0.341118   -0.000000    0.000000    0.017040
   10.600000    0.250876    0.228714    0.279513    0.000000    0.000000    0.038306
   10.700000    0.243908    0.178290    0.193999    0.000000    0.000000    0.020541
   10.800000    0.263644    0.184374    0.278995    0.000000    0.000000   -0.008142
   10.900000    0.413995    0.310375    0.436755    0.000000    0.000000    0.075728
   11.000000    0.536596    0.521982    0.562166    0.000000    0.000000    0.164497
   11.100000    0.661926    0.456187    0.484996    0.000000    0.000000    0.184091
   11.200000    0.610137    1.026967    0.625403   -0.000000   -0.000000    0.054093
   11.300000    1.013494    1.048632    0.618640   -0.000000   -0.000000    0.087124
   11.400000    1.303523    0.719789    0.549086    0.000000    0.000000    0.263276
   11.500000    0.446494    0.424414    0.509547    0.000000    0.000000    0.012493
   11.600000    0.549222    0.498338    0.506709    0.000000    0.000000    0.024969
   11.700000    0.501065    0.881860    0.503905   -0.000000   -0.000000    0.053382
   11.800000    0.399745    1.158865    0.502740   -0.000000   -0.000000   -0.052543
   11.900000    0.409838    1.043992    0.485608   -0.000000   -0.000000   -0.004109
   12.000000    0.470364    0.864873    0.519280   -0.000000   -0.000000   -0.008577
   12.100000    0.822827    0.882002    0.603794   -0.000000   -0.000000    0.030636
   12.200000    0.920000    0.736151    0.658175    0.000000   -0.000000   -0.054268
   12.300000    0.837681    0.739242    0.716777    0.000000   -0.000000   -0.140247
   12.400000    0.666356    0.686057    0.697177   -0.000000    0.000000    0.026799
   12.500000    0.685030    0.671509    0.597722    0.000000    0.000000    0.062781
   12.600000    0.471522    0.537117    0.528444   -0.000000    0.000000    0.083360
   12.700000    0.493314    0.563094    0.507459   -0.000000    0.000000    0.073488
   12.800000    0.542389    0.591591    0.548299   -0.000000    0.000000    0.074448
   12.900000    0.553094    0.638984    0.610700   -0.000000    0.000000    0.023367
   13.000000    1.072287    0.825132    0.757210    0.000000    0.000000    0.096563
   13.100000    0.834363    0.696484    0.707561    0.000000    0.000000    0.063562
   13.200000    0.724654    0.693247    0.700223    0.000000   -0.000000   -0.026244
   13.300000    0.756878    0.746760    0.796344    0.000000    0.000000    0.023523
   13.400000    0.860774    0.718372    0.908296    0.000000    0.000000   -0.015976
   13.500000    0.788986    0.766651    0.802042    0.000000    0.000000    0.001604
   13.600000    0.810172    0.826365    0.890961   -0.000000   -0.000000   -0.032028
   13.700000    0.871375    0.828241    0.873202    0.000000    0.000000   -0.007774
   13.800000    0.953743    1.074089    0.993862   -0.000000   -0.000000    0.018114
   13.900000    1.004186    1.141889    1.019736   -0.000000   -0.000000    0.045446
   14.000000    1.009474    1.095546    1.080684   -0.000000    0.000000    0.087033
   14.100000    0.962830    1.230351    1.060696   -0.000000   -0.000000    0.050599
   14.200000    1.000615    1.113843    1.126804   -0.000000    0.000000    0.043444
   14.300000    0.939115    1.199763    1.031160   -0.000000   -0.000000   -0.020912
   14.400000    0.961118    1.067213    1.054021   -0.000000   -0.000000   -0.091794
   14.500000    0.868658    1.029336    1.017757   -0.000000   -0.000000   -0.012367
   14.600000    0.864804    1.261368    1.052688   -0.000000   -0.000000   -0.008268
   14.700000    0.872470    1.107556    1.130842   -0.000000    0.000000    0.000930
   14.800000    0.881015    1.125411    1.013557   -0.000000   -0.000000   -0.120696
   14.900000    0.911670    1.248520    0.999864   -0.000000   -0.000000   -0.016474
   15.000000    1.006379    1.120705    1.175360   -0.000000    0.000000   -0.010472
   15.100000    0.961959    1.142097    1.157726   -0.000000    0.000000    0.019024
   15.200000    0.975054    1.110648    1.025415   -0.000000   -0.000000   -0.019068
   15.300000    1.212844    0.964432    1.021256    0.000000   -0.000000   -0.090460
   15.400000    1.230065    1.089266    1.153924    0.000000   -0.000000   -0.058620
   15.500000    1.211317    0.952904    1.167260    0.000000    0.000000    0.047433
   15.600000    1.349406    0.946722    1.271645    0.000000    0.000000    0.033028
   15.700000    1.232675    0.895658    1.217981    0.000000    0.000000    0.040320
   15.800000    1.465786    1.019044    1.324381    0.000000    0.000000   -0.054902
   15.900000    1.293998    1.048072    1.403014    0.000000    0.000000    0.039649
   16.000000    1.310829    1.071122    1.414715    0.000000    0.000000    0.023443
   16.100000    1.263893    1.060036    1.378578    0.000000    0.000000    0.101164
   16.200000    1.148836    1.019504    1.284803    0.000000    0.000000    0.110908
   16.500000    1.170271    1.193100    1.311889   -0.000000   -0.000000   -0.079895
   17.000000    1.341590    1.244499    1.474945    0.000000    0.000000    0.064852
   17.500000    1.280991    1.424098    1.322614   -0.000000   -0.000000   -0.036579
   18.000000    1.438214    1.738973    1.476316   -0.000000   -0.000000   -0.028490
   18.500000    1.536162    1.590857    1.414532   -0.000000   -0.000000   -0.005682
   19.000000    1.694934    1.406384    1.650447    0.000000    0.000000   -0.017134
   19.500000    1.445580    1.321009    1.384275    0.000000    0.000000    0.037477
   20.000000    1.401076    1.401360    1.269249   -0.000000   -0.000000   -0.023420
   20.500000    1.379764    1.362689    1.326759    0.000000    0.000000    0.040835
   21.000000    1.274154    1.356001    1.235382   -0.000000   -0.000000   -0.094999
   21.500000    1.354038    1.241253    1.263368    0.000000   -0.000000   -0.030867
   22.000000    1.242992    1.173685    1.218795    0.000000   -0.000000   -0.075937
   22.500000    1.233453    1.109654    1.315918    0.000000    0.000000   -0.066809
   23.000000    1.205399    1.113020    1.167428    0.000000   -0.000000   -0.055597
   23.500000    1.066980    0.937445    0.968550    0.000000   -0.000000   -0.057494
   24.000000    0.910056    0.805860    0.870693    0.000000    0.000000   -0.013938
```

Every transition under 30 eV was moved up by the 0.918 eV that brings the gap to HSE06's, with its dipole kept, and ε₁ was found again. That takes the mean static permittivity from 2.00 to 1.94, with principal values from 1.91 to 1.95.

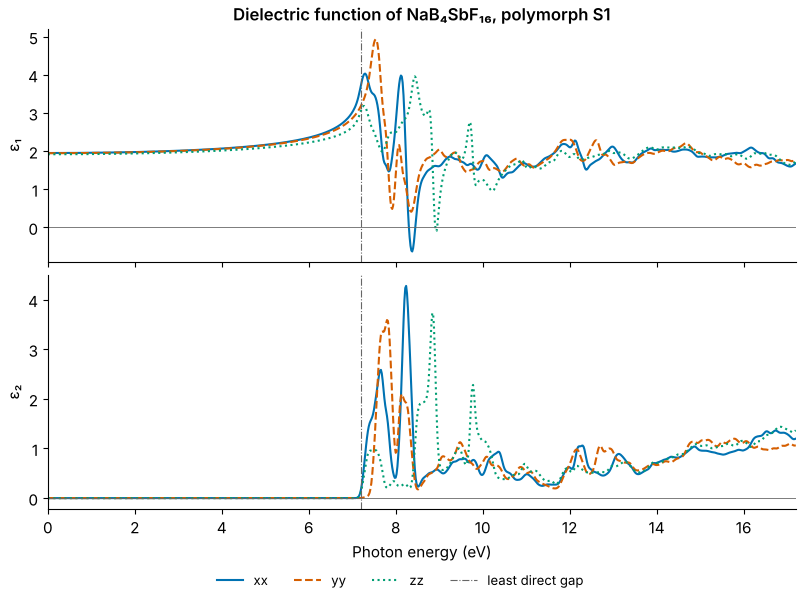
The real (top) and imaginary (bottom) diagonal parts of the dielectric tensor from independent transitions in r²SCAN+rVV10, moved up by 0.92 eV to HSE06's gap, smoothed by 0.05 eV.

The table gives the tensor that results, in the axes above, each value as a mean over 0.02 eV. The complex index is n + ik = √ε, the absorption coefficient is α = 4πk/λ, and the reflectance face on is |(√ε − 1)/(√ε + 1)|². In the table n, k and α are those of the mean of the tensor's diagonal, and R is the mean over its three principal polarisations.

| Energy (eV) | ε₁ xx | ε₁ yy | ε₁ zz | ε₁ xz | ε₂ xx | ε₂ yy | ε₂ zz | ε₂ xz | n | k | α (1/µm) | R (%) |
| --- | --- | --- | --- | --- | --- | --- | --- | --- | --- | --- | --- | --- |
| 0.0 | 1.95 | 1.95 | 1.92 | -0.01 | 0.00 | 0.00 | 0.00 | 0.00 | 1.392 | 0.000 | 0.00 | 2.7 |
| 0.5 | 1.95 | 1.95 | 1.92 | -0.01 | 0.00 | 0.00 | 0.00 | 0.00 | 1.392 | 0.000 | 0.00 | 2.7 |
| 1.0 | 1.96 | 1.95 | 1.92 | -0.01 | 0.00 | 0.00 | 0.00 | 0.00 | 1.394 | 0.000 | 0.00 | 2.7 |
| 1.5 | 1.96 | 1.96 | 1.93 | -0.01 | 0.00 | 0.00 | 0.00 | 0.00 | 1.397 | 0.000 | 0.00 | 2.7 |
| 2.0 | 1.97 | 1.97 | 1.94 | -0.01 | 0.00 | 0.00 | 0.00 | 0.00 | 1.400 | 0.000 | 0.00 | 2.8 |
| 2.5 | 1.99 | 1.98 | 1.95 | -0.01 | 0.00 | 0.00 | 0.00 | 0.00 | 1.405 | 0.000 | 0.00 | 2.8 |
| 3.0 | 2.01 | 2.00 | 1.97 | -0.02 | 0.00 | 0.00 | 0.00 | 0.00 | 1.412 | 0.000 | 0.00 | 2.9 |
| 3.5 | 2.03 | 2.03 | 1.99 | -0.02 | 0.00 | 0.00 | 0.00 | 0.00 | 1.420 | 0.000 | 0.00 | 3.0 |
| 4.0 | 2.07 | 2.06 | 2.01 | -0.02 | 0.00 | 0.00 | 0.00 | 0.00 | 1.431 | 0.000 | 0.00 | 3.1 |
| 4.5 | 2.11 | 2.10 | 2.05 | -0.02 | 0.00 | 0.00 | 0.00 | 0.00 | 1.444 | 0.000 | 0.00 | 3.3 |
| 5.0 | 2.16 | 2.15 | 2.09 | -0.03 | 0.00 | 0.00 | 0.00 | 0.00 | 1.461 | 0.000 | 0.00 | 3.5 |
| 5.5 | 2.24 | 2.22 | 2.15 | -0.04 | 0.00 | 0.00 | 0.00 | 0.00 | 1.484 | 0.000 | 0.00 | 3.8 |
| 6.0 | 2.35 | 2.33 | 2.22 | -0.06 | 0.00 | 0.00 | 0.00 | 0.00 | 1.517 | 0.000 | 0.00 | 4.2 |
| 6.3 | 2.45 | 2.42 | 2.29 | -0.07 | 0.00 | 0.00 | 0.00 | 0.00 | 1.545 | 0.000 | 0.00 | 4.6 |
| 6.4 | 2.50 | 2.46 | 2.32 | -0.08 | 0.00 | 0.00 | 0.00 | 0.00 | 1.557 | 0.000 | 0.00 | 4.7 |
| 6.5 | 2.54 | 2.50 | 2.35 | -0.10 | 0.00 | 0.00 | 0.00 | 0.00 | 1.570 | 0.000 | 0.00 | 4.9 |
| 6.6 | 2.60 | 2.55 | 2.38 | -0.11 | 0.00 | 0.00 | 0.00 | 0.00 | 1.585 | 0.000 | 0.00 | 5.1 |
| 6.7 | 2.67 | 2.60 | 2.42 | -0.13 | 0.00 | 0.00 | 0.00 | 0.00 | 1.602 | 0.000 | 0.00 | 5.4 |
| 6.8 | 2.75 | 2.67 | 2.47 | -0.16 | 0.00 | 0.00 | 0.00 | 0.00 | 1.623 | 0.000 | 0.00 | 5.6 |
| 6.9 | 2.86 | 2.75 | 2.54 | -0.19 | 0.00 | 0.00 | 0.00 | 0.00 | 1.648 | 0.000 | 0.00 | 6.0 |
| 7.0 | 3.01 | 2.85 | 2.62 | -0.25 | 0.00 | 0.00 | 0.00 | 0.00 | 1.681 | 0.000 | 0.00 | 6.4 |
| 7.1 | 3.23 | 2.99 | 2.75 | -0.36 | 0.00 | 0.00 | 0.00 | 0.00 | 1.729 | 0.000 | 0.00 | 7.1 |
| 7.2 | 3.73 | 3.17 | 3.07 | -0.67 | 0.00 | 0.00 | 0.00 | 0.00 | 1.823 | 0.000 | 0.00 | 8.4 |
| 7.3 | 4.16 | 3.45 | 3.25 | -0.84 | 0.88 | 0.02 | 0.65 | -0.72 | 1.907 | 0.135 | 10.01 | 10.0 |
| 7.4 | 3.58 | 3.92 | 2.72 | -0.18 | 1.58 | 0.04 | 1.01 | -1.18 | 1.861 | 0.235 | 17.66 | 10.6 |
| 7.5 | 3.56 | 5.02 | 2.55 | 0.11 | 1.58 | 0.88 | 0.88 | -1.05 | 1.947 | 0.286 | 21.73 | 11.7 |
| 7.6 | 3.18 | 4.97 | 2.14 | 0.79 | 2.27 | 2.43 | 0.90 | -1.09 | 1.916 | 0.487 | 37.52 | 13.1 |
| 7.7 | 1.51 | 2.78 | 1.86 | 1.35 | 2.87 | 3.37 | 0.61 | -0.67 | 1.601 | 0.713 | 55.62 | 14.4 |
| 7.8 | 1.92 | 2.63 | 2.39 | 0.93 | 2.61 | 4.27 | 0.15 | 0.20 | 1.673 | 0.701 | 55.41 | 12.5 |
| 7.9 | 1.78 | 0.22 | 2.55 | 0.57 | 0.58 | 2.33 | 0.27 | 0.20 | 1.298 | 0.409 | 32.72 | 9.2 |
| 8.0 | 2.55 | 1.25 | 2.39 | 0.38 | 0.18 | 0.53 | 0.25 | 0.06 | 1.441 | 0.111 | 9.03 | 3.9 |
| 8.1 | 4.14 | 2.50 | 2.66 | 0.54 | 1.58 | 2.84 | 0.22 | 0.10 | 1.812 | 0.427 | 35.04 | 11.3 |
| 8.2 | 4.43 | 1.40 | 2.87 | 0.70 | 6.02 | 1.72 | 0.33 | 0.54 | 1.852 | 0.726 | 60.36 | 14.0 |
| 8.3 | -0.08 | 0.20 | 3.01 | 0.14 | 3.41 | 1.71 | 0.18 | 0.51 | 1.244 | 0.709 | 59.68 | 16.3 |
| 8.4 | -0.96 | 0.34 | 3.92 | -0.02 | 0.86 | 0.54 | 0.15 | 0.19 | 1.076 | 0.239 | 20.36 | 22.0 |
| 8.5 | 0.76 | 1.22 | 3.63 | 0.08 | 0.15 | 0.12 | 1.92 | 0.24 | 1.392 | 0.261 | 22.49 | 4.6 |
| 8.6 | 1.34 | 1.65 | 3.03 | 0.07 | 0.37 | 0.31 | 1.92 | 0.21 | 1.448 | 0.299 | 26.06 | 4.9 |
| 8.7 | 1.50 | 1.85 | 2.87 | 0.12 | 0.36 | 0.37 | 1.94 | 0.15 | 1.472 | 0.302 | 26.61 | 5.2 |
| 8.8 | 1.54 | 1.81 | 3.88 | 0.24 | 0.55 | 0.49 | 2.20 | 0.15 | 1.589 | 0.339 | 30.24 | 6.5 |
| 8.9 | 1.68 | 1.88 | -2.03 | -0.42 | 0.64 | 0.60 | 3.77 | 0.40 | 1.062 | 0.786 | 70.89 | 16.5 |
| 9.0 | 1.57 | 2.13 | 0.73 | -0.03 | 0.56 | 0.62 | 0.62 | 0.02 | 1.239 | 0.244 | 22.23 | 3.3 |
| 9.1 | 1.70 | 1.84 | 1.41 | 0.05 | 0.48 | 0.87 | 0.58 | 0.07 | 1.307 | 0.245 | 22.62 | 2.9 |
| 9.2 | 1.84 | 1.82 | 1.81 | 0.04 | 0.56 | 0.78 | 0.61 | 0.04 | 1.371 | 0.236 | 22.05 | 3.4 |
| 9.3 | 1.81 | 1.99 | 1.95 | 0.21 | 0.80 | 0.79 | 0.71 | 0.08 | 1.410 | 0.272 | 25.59 | 4.1 |
| 9.4 | 1.83 | 1.99 | 1.86 | 0.05 | 0.64 | 0.83 | 0.92 | 0.33 | 1.405 | 0.284 | 27.08 | 4.3 |
| 9.5 | 1.64 | 1.47 | 1.60 | -0.14 | 0.81 | 1.14 | 1.07 | 0.39 | 1.310 | 0.385 | 37.03 | 4.8 |
| 9.6 | 1.68 | 1.44 | 1.98 | -0.26 | 0.86 | 1.01 | 0.68 | 0.22 | 1.341 | 0.317 | 30.86 | 4.3 |
| 9.7 | 1.71 | 1.49 | 2.90 | -0.02 | 0.67 | 0.66 | 0.50 | 0.00 | 1.440 | 0.211 | 20.79 | 4.3 |
| 9.8 | 1.55 | 1.45 | -0.11 | -0.27 | 0.85 | 0.66 | 1.21 | 0.13 | 1.070 | 0.424 | 42.12 | 8.8 |
| 9.9 | 1.39 | 1.71 | 1.30 | -0.08 | 0.57 | 0.57 | 1.46 | 0.14 | 1.259 | 0.344 | 34.49 | 4.1 |
| 10.0 | 1.75 | 1.71 | 1.33 | -0.17 | 0.40 | 0.66 | 1.08 | 0.03 | 1.292 | 0.276 | 28.00 | 3.4 |
| 10.1 | 1.98 | 1.52 | 1.11 | -0.16 | 0.71 | 0.90 | 1.08 | -0.06 | 1.287 | 0.349 | 35.71 | 4.3 |
| 10.2 | 1.73 | 1.54 | 0.88 | -0.04 | 0.79 | 0.52 | 0.94 | -0.11 | 1.217 | 0.308 | 31.88 | 3.5 |
| 10.3 | 1.58 | 1.52 | 1.07 | -0.03 | 0.89 | 0.71 | 0.43 | 0.03 | 1.212 | 0.279 | 29.17 | 2.6 |
| 10.4 | 1.28 | 1.47 | 1.28 | -0.14 | 1.01 | 0.66 | 0.36 | -0.08 | 1.194 | 0.284 | 29.98 | 2.6 |
| 10.5 | 1.33 | 1.48 | 1.45 | -0.08 | 0.54 | 0.42 | 0.38 | -0.03 | 1.206 | 0.186 | 19.82 | 1.6 |
| 10.6 | 1.43 | 1.64 | 1.57 | -0.05 | 0.48 | 0.37 | 0.38 | -0.13 | 1.254 | 0.163 | 17.55 | 1.8 |
| 10.7 | 1.43 | 1.74 | 1.65 | 0.03 | 0.39 | 0.45 | 0.47 | -0.09 | 1.279 | 0.171 | 18.50 | 2.1 |
| 10.8 | 1.59 | 1.87 | 1.67 | 0.02 | 0.38 | 0.59 | 0.47 | -0.04 | 1.321 | 0.182 | 19.94 | 2.5 |
| 10.9 | 1.69 | 1.67 | 1.87 | -0.01 | 0.37 | 0.59 | 0.52 | -0.06 | 1.334 | 0.185 | 20.40 | 2.7 |
| 11.0 | 1.67 | 1.57 | 1.49 | 0.06 | 0.51 | 0.49 | 0.66 | -0.04 | 1.275 | 0.216 | 24.08 | 2.4 |
| 11.1 | 1.58 | 1.66 | 1.59 | 0.07 | 0.44 | 0.70 | 0.52 | -0.03 | 1.287 | 0.215 | 24.17 | 2.5 |
| 11.2 | 1.58 | 1.55 | 1.68 | -0.01 | 0.37 | 0.42 | 0.50 | 0.00 | 1.276 | 0.168 | 19.09 | 2.0 |
| 11.3 | 1.68 | 1.65 | 1.55 | 0.09 | 0.26 | 0.33 | 0.44 | -0.01 | 1.283 | 0.134 | 15.34 | 1.9 |
| 11.4 | 1.80 | 1.73 | 1.58 | 0.09 | 0.23 | 0.27 | 0.33 | 0.00 | 1.310 | 0.106 | 12.22 | 2.0 |
| 11.5 | 1.82 | 1.78 | 1.66 | 0.03 | 0.28 | 0.24 | 0.32 | 0.04 | 1.329 | 0.105 | 12.22 | 2.2 |
| 11.6 | 1.93 | 1.89 | 1.76 | 0.03 | 0.28 | 0.20 | 0.48 | -0.07 | 1.369 | 0.117 | 13.79 | 2.7 |
| 11.7 | 2.00 | 2.04 | 1.88 | 0.09 | 0.26 | 0.18 | 0.25 | 0.00 | 1.407 | 0.082 | 9.69 | 3.0 |
| 11.8 | 2.20 | 2.26 | 2.04 | 0.22 | 0.36 | 0.30 | 0.41 | 0.02 | 1.477 | 0.120 | 14.37 | 4.0 |
| 11.9 | 2.18 | 2.28 | 1.94 | 0.10 | 0.54 | 0.52 | 0.60 | 0.19 | 1.473 | 0.187 | 22.57 | 4.2 |
| 12.0 | 2.04 | 2.27 | 1.75 | -0.09 | 0.75 | 0.61 | 0.59 | 0.26 | 1.439 | 0.227 | 27.59 | 4.2 |
| 12.1 | 2.31 | 2.22 | 2.00 | 0.15 | 0.54 | 0.95 | 0.55 | -0.04 | 1.493 | 0.227 | 27.87 | 4.8 |
| 12.2 | 1.87 | 1.87 | 1.76 | -0.21 | 1.38 | 1.12 | 0.69 | 0.36 | 1.406 | 0.378 | 46.76 | 5.5 |
| 12.3 | 1.89 | 1.74 | 1.72 | 0.06 | 1.34 | 0.82 | 0.58 | 0.21 | 1.376 | 0.331 | 41.22 | 4.5 |
| 12.4 | 1.42 | 1.83 | 1.83 | -0.15 | 0.59 | 0.45 | 0.52 | 0.03 | 1.316 | 0.198 | 24.88 | 2.7 |
| 12.5 | 1.63 | 2.08 | 1.83 | -0.11 | 0.61 | 0.54 | 0.52 | 0.04 | 1.373 | 0.202 | 25.63 | 3.2 |
| 12.6 | 1.74 | 2.41 | 1.88 | -0.09 | 0.51 | 0.79 | 0.49 | 0.07 | 1.433 | 0.208 | 26.56 | 3.9 |
| 12.7 | 1.77 | 2.01 | 1.89 | -0.14 | 0.44 | 1.34 | 0.51 | -0.02 | 1.402 | 0.273 | 35.10 | 4.2 |
| 12.8 | 1.90 | 1.98 | 1.92 | -0.01 | 0.41 | 0.83 | 0.46 | -0.02 | 1.405 | 0.201 | 26.10 | 3.6 |
| 12.9 | 2.01 | 1.76 | 1.99 | -0.04 | 0.53 | 1.04 | 0.54 | 0.01 | 1.408 | 0.250 | 32.70 | 4.1 |
| 13.0 | 2.19 | 1.65 | 1.88 | -0.05 | 0.76 | 1.02 | 0.58 | 0.02 | 1.408 | 0.279 | 36.79 | 4.3 |
| 13.1 | 1.97 | 1.70 | 1.97 | -0.10 | 0.90 | 0.74 | 0.66 | -0.03 | 1.398 | 0.275 | 36.46 | 4.0 |
| 13.2 | 1.77 | 1.70 | 1.96 | 0.00 | 0.85 | 0.74 | 0.70 | -0.15 | 1.374 | 0.277 | 37.10 | 3.8 |
| 13.3 | 1.66 | 1.74 | 1.82 | 0.14 | 0.75 | 0.70 | 0.75 | -0.03 | 1.346 | 0.272 | 36.65 | 3.5 |
| 13.4 | 1.72 | 1.66 | 1.78 | 0.06 | 0.69 | 0.73 | 0.65 | 0.04 | 1.336 | 0.259 | 35.20 | 3.3 |
| 13.5 | 1.73 | 1.72 | 1.85 | 0.02 | 0.48 | 0.53 | 0.54 | 0.09 | 1.343 | 0.193 | 26.46 | 2.8 |
| 13.6 | 1.89 | 1.84 | 1.93 | -0.01 | 0.47 | 0.56 | 0.50 | 0.07 | 1.385 | 0.184 | 25.36 | 3.2 |
| 13.7 | 1.97 | 1.92 | 2.03 | -0.05 | 0.55 | 0.60 | 0.56 | 0.09 | 1.419 | 0.201 | 27.86 | 3.7 |
| 13.8 | 2.01 | 1.95 | 2.10 | -0.04 | 0.58 | 0.64 | 0.62 | 0.03 | 1.436 | 0.214 | 29.88 | 4.0 |
| 13.9 | 2.17 | 1.97 | 2.10 | 0.00 | 0.74 | 0.72 | 0.73 | 0.04 | 1.464 | 0.249 | 35.07 | 4.5 |
| 14.0 | 2.10 | 1.98 | 2.02 | -0.06 | 0.68 | 0.66 | 0.71 | 0.05 | 1.445 | 0.236 | 33.51 | 4.2 |
| 14.1 | 2.04 | 2.02 | 2.09 | -0.08 | 0.70 | 0.66 | 0.69 | -0.02 | 1.451 | 0.235 | 33.56 | 4.3 |
| 14.2 | 2.00 | 1.99 | 2.09 | -0.04 | 0.76 | 0.75 | 0.78 | 0.02 | 1.448 | 0.263 | 37.91 | 4.5 |
| 14.3 | 2.04 | 1.99 | 2.13 | -0.04 | 0.86 | 0.72 | 0.81 | 0.02 | 1.459 | 0.274 | 39.70 | 4.7 |
| 14.4 | 1.96 | 2.09 | 2.09 | -0.06 | 0.82 | 0.80 | 0.81 | 0.02 | 1.458 | 0.277 | 40.50 | 4.7 |
| 14.5 | 1.99 | 2.08 | 2.07 | -0.05 | 0.81 | 0.81 | 0.91 | -0.02 | 1.460 | 0.289 | 42.48 | 4.8 |
| 14.6 | 2.05 | 2.15 | 2.07 | 0.00 | 0.88 | 0.83 | 0.89 | -0.01 | 1.476 | 0.293 | 43.35 | 5.0 |
| 14.7 | 2.06 | 2.23 | 2.16 | 0.00 | 0.92 | 1.02 | 0.95 | 0.02 | 1.501 | 0.320 | 47.74 | 5.6 |
| 14.8 | 1.99 | 2.06 | 2.08 | 0.01 | 1.00 | 1.14 | 1.01 | 0.03 | 1.473 | 0.356 | 53.45 | 5.6 |
| 14.9 | 1.83 | 1.93 | 1.98 | -0.01 | 1.07 | 1.15 | 1.11 | 0.07 | 1.436 | 0.386 | 58.32 | 5.6 |
| 15.0 | 1.88 | 2.05 | 1.94 | -0.07 | 0.95 | 1.16 | 1.04 | 0.05 | 1.446 | 0.364 | 55.34 | 5.4 |
| 15.1 | 1.88 | 1.89 | 1.97 | -0.09 | 0.93 | 1.10 | 1.04 | 0.04 | 1.429 | 0.359 | 54.93 | 5.2 |
| 15.2 | 1.84 | 1.82 | 1.87 | -0.13 | 0.96 | 1.19 | 1.06 | -0.02 | 1.409 | 0.380 | 58.47 | 5.3 |
| 15.3 | 1.87 | 1.74 | 1.95 | -0.11 | 0.92 | 1.08 | 0.97 | -0.07 | 1.405 | 0.351 | 54.50 | 4.9 |
| 15.4 | 1.85 | 1.83 | 1.95 | -0.01 | 0.86 | 1.00 | 0.98 | -0.02 | 1.411 | 0.335 | 52.27 | 4.7 |
| 15.5 | 1.86 | 1.86 | 1.92 | -0.02 | 0.87 | 1.25 | 1.04 | -0.01 | 1.420 | 0.371 | 58.32 | 5.3 |
| 15.6 | 1.91 | 1.84 | 1.94 | -0.09 | 0.88 | 1.06 | 1.11 | 0.04 | 1.423 | 0.357 | 56.40 | 5.1 |
| 15.7 | 1.91 | 1.77 | 1.81 | -0.04 | 0.95 | 1.23 | 1.08 | -0.12 | 1.406 | 0.386 | 61.47 | 5.3 |
| 15.8 | 1.93 | 1.71 | 1.87 | 0.05 | 0.96 | 1.26 | 1.04 | -0.05 | 1.408 | 0.385 | 61.66 | 5.4 |
| 15.9 | 1.93 | 1.64 | 1.94 | 0.03 | 1.01 | 1.11 | 1.17 | -0.03 | 1.410 | 0.388 | 62.59 | 5.4 |
| 16.0 | 2.00 | 1.75 | 1.84 | 0.00 | 0.97 | 1.11 | 1.15 | 0.01 | 1.417 | 0.380 | 61.66 | 5.4 |
| 16.1 | 2.04 | 1.60 | 1.76 | -0.08 | 1.03 | 1.13 | 1.08 | 0.02 | 1.397 | 0.387 | 63.18 | 5.3 |
| 16.2 | 2.12 | 1.55 | 1.92 | -0.01 | 1.23 | 1.02 | 1.02 | -0.10 | 1.418 | 0.384 | 63.11 | 5.4 |
| 16.3 | 1.99 | 1.68 | 1.90 | 0.09 | 1.25 | 1.07 | 1.20 | -0.05 | 1.424 | 0.413 | 68.19 | 5.8 |
| 16.4 | 1.91 | 1.57 | 1.94 | 0.06 | 1.24 | 0.99 | 1.16 | 0.05 | 1.404 | 0.403 | 66.96 | 5.5 |
| 16.5 | 1.92 | 1.65 | 1.94 | 0.00 | 1.34 | 1.00 | 1.29 | 0.04 | 1.421 | 0.427 | 71.42 | 5.9 |
| 16.6 | 1.77 | 1.69 | 1.92 | 0.01 | 1.23 | 0.92 | 1.19 | 0.00 | 1.398 | 0.397 | 66.84 | 5.4 |
| 16.7 | 1.88 | 1.72 | 1.91 | -0.02 | 1.34 | 1.03 | 1.25 | -0.04 | 1.420 | 0.426 | 72.02 | 5.9 |
| 16.8 | 1.68 | 1.80 | 1.78 | 0.09 | 1.32 | 1.00 | 1.43 | -0.05 | 1.399 | 0.448 | 76.20 | 6.1 |
| 16.9 | 1.67 | 1.73 | 1.68 | 0.00 | 1.36 | 1.08 | 1.47 | 0.04 | 1.384 | 0.471 | 80.74 | 6.3 |
| 17.0 | 1.59 | 1.77 | 1.64 | 0.03 | 1.26 | 1.09 | 1.38 | 0.07 | 1.368 | 0.455 | 78.34 | 5.9 |
| 17.1 | 1.56 | 1.67 | 1.60 | -0.03 | 1.22 | 1.16 | 1.34 | 0.09 | 1.349 | 0.460 | 79.72 | 5.8 |
| 17.2 | 1.70 | 1.83 | 1.74 | -0.09 | 1.22 | 1.09 | 1.41 | -0.04 | 1.397 | 0.444 | 77.47 | 6.0 |
| 17.5 | 1.66 | 1.69 | 1.50 | 0.04 | 1.24 | 1.13 | 1.39 | 0.00 | 1.354 | 0.463 | 82.20 | 6.0 |
| 18.0 | 1.63 | 1.84 | 1.47 | -0.04 | 1.28 | 1.41 | 1.43 | 0.04 | 1.377 | 0.499 | 91.11 | 6.7 |
| 18.5 | 1.53 | 1.60 | 1.38 | -0.01 | 1.36 | 1.42 | 1.47 | -0.06 | 1.336 | 0.531 | 99.55 | 6.9 |
| 19.0 | 1.56 | 1.47 | 1.28 | 0.05 | 1.49 | 1.92 | 1.45 | 0.08 | 1.341 | 0.605 | 116.45 | 8.3 |
| 19.5 | 1.37 | 1.06 | 1.24 | -0.01 | 1.57 | 1.50 | 1.27 | 0.06 | 1.249 | 0.581 | 114.74 | 7.5 |
| 20.0 | 1.02 | 1.04 | 0.97 | -0.02 | 1.66 | 1.44 | 1.51 | 0.08 | 1.193 | 0.644 | 130.47 | 8.6 |
| 20.5 | 1.01 | 1.08 | 0.95 | -0.12 | 1.47 | 1.44 | 1.33 | -0.03 | 1.172 | 0.603 | 125.19 | 7.8 |
| 21.0 | 0.89 | 1.01 | 0.99 | -0.08 | 1.44 | 1.35 | 1.32 | 0.02 | 1.148 | 0.597 | 126.99 | 7.6 |
| 21.5 | 0.87 | 0.80 | 0.90 | -0.12 | 1.35 | 1.41 | 1.39 | -0.08 | 1.113 | 0.621 | 135.33 | 8.3 |
| 22.0 | 0.82 | 0.68 | 0.84 | -0.06 | 1.36 | 1.42 | 1.38 | -0.10 | 1.088 | 0.637 | 142.13 | 8.7 |
| 22.5 | 0.61 | 0.73 | 0.73 | -0.03 | 1.31 | 1.42 | 1.23 | -0.08 | 1.044 | 0.632 | 144.11 | 8.8 |
| 23.0 | 0.60 | 0.59 | 0.68 | -0.07 | 1.20 | 1.22 | 1.23 | -0.03 | 0.998 | 0.610 | 142.25 | 8.6 |
| 23.5 | 0.58 | 0.52 | 0.54 | 0.01 | 1.12 | 1.32 | 1.26 | -0.11 | 0.974 | 0.633 | 150.87 | 9.3 |
| 24.0 | 0.54 | 0.29 | 0.49 | -0.01 | 1.07 | 1.01 | 1.09 | -0.05 | 0.890 | 0.593 | 144.34 | 9.4 |
| 24.5 | 0.30 | 0.33 | 0.31 | 0.07 | 1.10 | 0.92 | 0.99 | -0.04 | 0.827 | 0.607 | 150.63 | 10.7 |
| 25.0 | 0.44 | 0.43 | 0.44 | 0.04 | 0.94 | 0.80 | 0.88 | 0.01 | 0.841 | 0.519 | 131.61 | 8.1 |

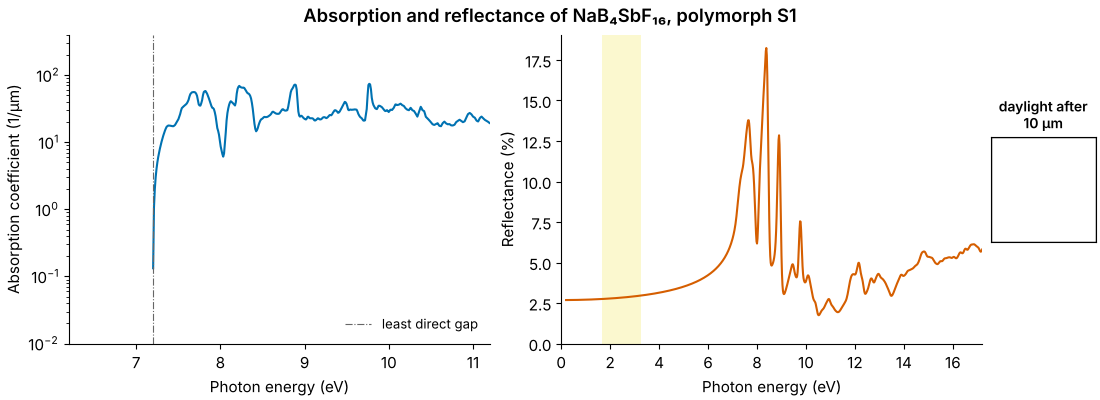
The absorption coefficient of the mean permittivity (left), and the reflectance face on as a mean over polarisations, smoothed by 0.05 eV (middle), moved up by 0.92 eV to HSE06's gap. Yellow marks the visible range. The square is the colour of daylight after 10 µm of the crystal, with no loss to reflection.

Daylight that has passed 10 µm of the crystal has the CIELAB coordinates L* 100, a* 0, b* 0, which is colourless. With no shift it has L* 100, a* 0, b* 0, which is colourless. Daylight and the eye are the CIE's standards, D65 and the observer of 1931.

These are the most prominent peaks of the mean ε₂ between bands below 17 eV, after smoothing by 0.1 eV. The shares are those of the transitions within 0.25 eV of each, by the shells on which they start and end.

| Energy (eV) | ε₂ | Largest shares |
| --- | --- | --- |
| 7.68 | 1.93 | F p → Sb p 42%, Sb s → Sb p 18% and F p → F p 10% |
| 8.22 | 1.74 | F p → Sb p 42%, Sb s → Sb p 15% and F p → F p 13% |
| 8.84 | 1.25 | F p → Sb p 67% and F p → F p 17% |
| 9.78 | 1.02 | F p → Sb p 64% and F p → F p 18% |
| 12.20 | 0.80 | F p → Sb p 38%, F p → F p 19% and F p → F s 14% |
| 13.12 | 0.76 | F p → Sb p 28%, F p → F p 23% and F p → F s 19% |

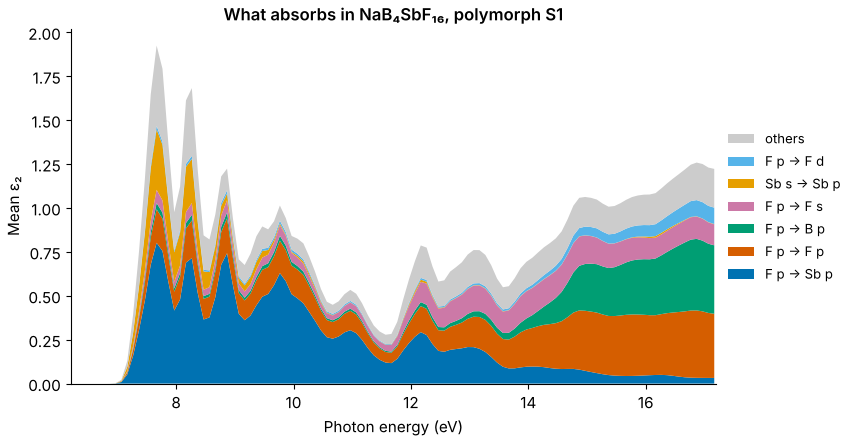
The mean ε₂, moved up by 0.92 eV to HSE06's gap, smoothed by 0.1 eV and split by the shells on which its transitions start and end. The shares are those at the coarser mesh's points, by the states' weights in the atoms' spheres.

#### Energy loss and films

A fast electron loses energy in proportion to −Im(1/ε), which peaks at a plasmon, where ε₁ passes through zero. A peak at which ε₁ stays far from zero comes from transitions between bands, and the main plasmon can lie above the range shown. Local fields, which are left out, move such peaks, and transitions above 30 eV count here only by their static part. The curve is highest near the end of its range, and isn't reliable there, since local fields can damp such a rise strongly and the calculated bands are running out.

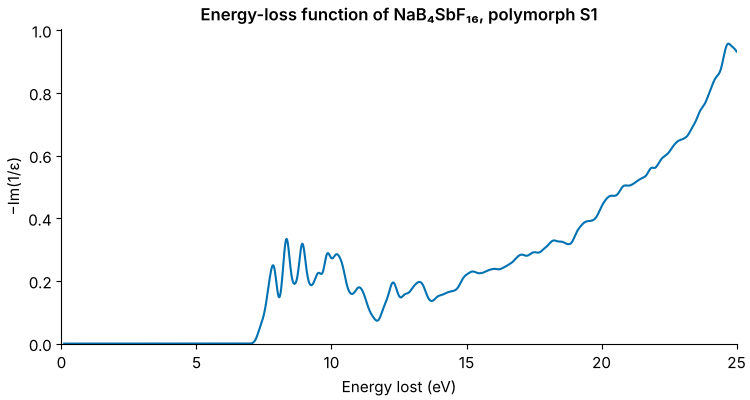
The loss function of the mean permittivity, as fast electrons would see it at small angles, moved up by 0.92 eV to HSE06's gap, smoothed by 0.1 eV.

| Peak (eV) | −Im(1/ε) | ε₁ there | ε₂ there |
| --- | --- | --- | --- |
| 7.84 | 0.25 | 1.42 | 1.85 |
| 8.34 | 0.33 | 0.98 | 1.46 |
| 8.92 | 0.32 | 0.63 | 0.60 |
| 9.86 | 0.29 | 1.52 | 0.79 |

A free-standing film of thickness d passes the share |(1 − r²) e^(iδ) / (1 − r² e^(2iδ))|² of the light, with r = (√ε − 1)/(√ε + 1) and δ = 2π √ε d/λ. The table gives it in %, for the mean permittivity.

| Wavelength (nm) | 50 nm | 200 nm | 1000 nm |
| --- | --- | --- | --- |
| 193 | 93.7 | 91.4 | 95.2 |
| 248 | 87.8 | 89.1 | 94.4 |
| 355 | 89.6 | 89.6 | 100.0 |
| 405 | 91.1 | 90.0 | 99.9 |
| 486 | 93.0 | 97.4 | 95.5 |
| 589 | 94.8 | 99.7 | 94.7 |
| 656 | 95.7 | 97.7 | 93.9 |
| 1064 | 98.2 | 89.8 | 91.0 |
| 1550 | 99.1 | 91.5 | 96.1 |
| 2500 | 99.7 | 95.5 | 98.6 |

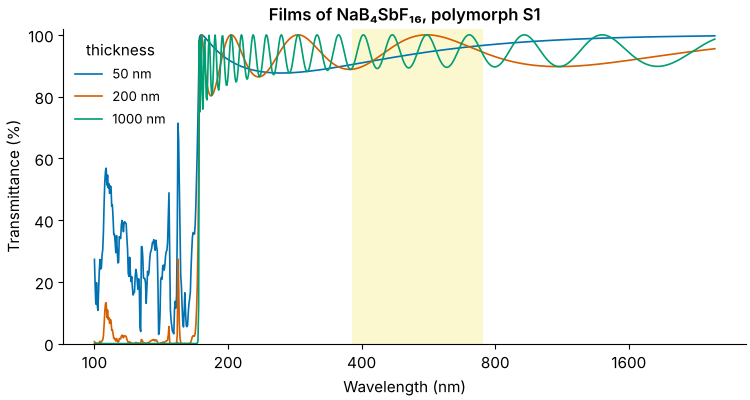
The transmittance of free-standing films of fine grains, with their interference fringes, moved up by 0.92 eV to HSE06's gap. Yellow marks the visible range.

#### Refractive index

Under the gap the principal indices are the roots of the tensor's eigenvalues, and the birefringence is the greatest less the least. The lattice's part, which lowers the index in the infrared, is left out.

| Wavelength (nm) | Least | Middle | Greatest | Mean | Birefringence |
| --- | --- | --- | --- | --- | --- |
| 193 | 1.514 | 1.570 | 1.594 | 1.559 | 0.081 |
| 248 | 1.442 | 1.467 | 1.474 | 1.461 | 0.032 |
| 355 | 1.408 | 1.424 | 1.428 | 1.420 | 0.020 |
| 405 | 1.402 | 1.416 | 1.420 | 1.413 | 0.019 |
| 486 | 1.396 | 1.409 | 1.413 | 1.406 | 0.017 |
| 589 | 1.391 | 1.404 | 1.408 | 1.401 | 0.016 |
| 656 | 1.390 | 1.402 | 1.406 | 1.399 | 0.016 |
| 1064 | 1.386 | 1.398 | 1.401 | 1.395 | 0.015 |
| 1550 | 1.384 | 1.396 | 1.399 | 1.393 | 0.015 |
| 2500 | 1.384 | 1.395 | 1.398 | 1.392 | 0.015 |
| 5000 | 1.383 | 1.395 | 1.398 | 1.392 | 0.015 |

The Abbe number is (n₅₈₉ − 1)/(n₄₈₆ − n₆₅₆) = 0.4012/0.00656 = 61. Infrared phonons and excitons, which are missing, would both lower it.

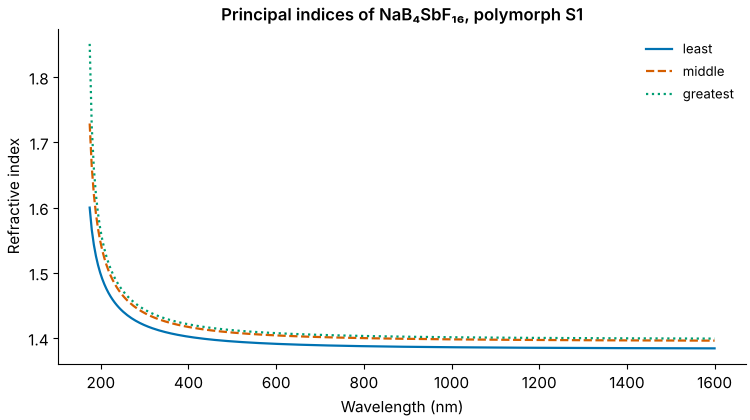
The three principal refractive indices where the crystal doesn't absorb by direct transitions, moved up by 0.92 eV to HSE06's gap. The lattice's part is left out.

Up to 5.40 eV the mean permittivity fits Sellmeier's form n² = 1.4958 + 0.4420 λ²/(λ² − 0.01901), with λ in µm, and misses by 2.5e-04 as a root mean square. From it come the group index, n − λ dn/dλ, and the dispersion of the group velocity, λ³/(2πc²) d²n/dλ². The lattice's part, which turns the dispersion negative in the infrared, is left out.

| Wavelength (nm) | Index | Group index | Dispersion (fs²/mm) |
| --- | --- | --- | --- |
| 248 | 1.461 | 1.657 | 400 |
| 355 | 1.420 | 1.485 | 150 |
| 405 | 1.413 | 1.459 | 116 |
| 486 | 1.406 | 1.436 | 86 |
| 589 | 1.401 | 1.421 | 65 |
| 656 | 1.399 | 1.415 | 56 |
| 1064 | 1.395 | 1.400 | 32 |
| 1550 | 1.393 | 1.396 | 21 |
| 2500 | 1.393 | 1.393 | 13 |

#### Excitons

The band structure's run gave the edges' curvatures along x, y and z, as inverse masses in units of the free electron's: 0.126, 0.105, 0.808 for holes and 0.105, 0.357, 0.714 for electrons. Their means are 0.346 and 0.392, so the reduced mass is μ = 1/(0.346 + 0.392) = 1.354. With the electronic permittivity ε = 1.94, the hydrogen model binds an exciton by 13.606 eV × μ/ε² = 4909 meV, at a radius of 0.529 Å × ε/μ = 0.8 Å. That radius is under 8 Å, the least at which the model is trusted here, so the number only says that the exciton is tightly bound.

#### Error bars

Each value was found again from the coarser mesh's spectrum, and with the gap raised by its own error bar. Its error bar is the root of the sum of the two changes' squares. That covers the sampling of the Brillouin zone alone. The last column has each value with r²SCAN+rVV10's own gap, and so shows how much it hangs on the functional. Neither covers excitons, local fields or the lattice's motion.

|  | Finer mesh | Coarser mesh | Gap raised by its error bar | ± | With no shift |
| --- | --- | --- | --- | --- | --- |
| Mean electronic permittivity after the shift | 1.937 | 1.937 | 1.937 | 0.001 | 2.002 |
| Least principal permittivity | 1.913 | 1.911 | 1.913 | 0.002 | 1.974 |
| Greatest principal permittivity | 1.954 | 1.955 | 1.954 | 0.000 | 2.022 |
| Mean index at 589 nm | 1.4012 | 1.4009 | 1.4012 | 0.0003 | 1.4274 |
| Birefringence at 589 nm without local fields | 0.0165 | 0.0173 | 0.0165 | 0.0008 | 0.0197 |
| Abbe number | 61.2 | 61.5 | 61.2 | 0.3 | 47.8 |
| Energy at which absorption first reaches 1 per µm (eV) | 7.211 | 7.231 | 7.211 | 0.021 | 6.294 |
| Absorption 0.5 eV above the least direct gap (1/µm) | 55.30 | 37.15 | 55.31 | 18.15 | 48.57 |
| Absorption 1 eV above the least direct gap (1/µm) | 60.95 | 45.64 | 60.95 | 15.31 | 54.06 |
| Reflectance at 589 nm (%) | 2.79 | 2.79 | 2.79 | 0.00 | 3.10 |

The error bar of HSE06's gaps is the 0.0006 eV between its two meshes, and covers the mesh alone.

#### Limits

The shift rests on HSE06. Another hybrid can give another gap, which the error bars don't cover.

The exciton's radius is too small for the hydrogen model, so its binding is only a rough size.

Local fields differ between the axes, so they can change the birefringence by far more than its error bar here. A self-consistent response to a field includes them, and this spectrum doesn't.



Further known sources of error: the limited number of empty bands.

## Carrier masses of NaB4SbF16 (S1)

The bands are VASP's, in r²SCAN, with a Hubbard U where the polymorph has one.

The values are those of state S1, which stands for the polymorph.

### The bands

The cell, in Å, is the one relaxed in r²SCAN+rVV10, with 44 atoms. Tensors below are in its Cartesian frame, directions in square brackets are the nearest short multiples of its vectors, within 8°, and k-points are fractions of its reciprocal vectors.

```
    0.0000     6.4119     0.0000
   -3.0820     0.0000     7.9772
   10.2095    -3.2059     0.0132
```

The density was found in r²SCAN without spin–orbit coupling, in VASP, with plane waves to 500 eV on a 4×4×4 mesh. rVV10, which serves the forces, is left out.

VASP printed these iterations, with the energy, its change and the residuals:

```
       N       E                     dE             d eps       ncg     rms          rms(c)
DAV:   1    -0.346261714125E+03   -0.34626E+03   -0.73618E+00 14750   0.187E+01    0.197E+00
DAV:   2    -0.346256759144E+03    0.49550E-02   -0.82101E-01 14950   0.612E+00    0.116E+00
DAV:   3    -0.346251442300E+03    0.53168E-02   -0.14017E-01 16900   0.228E+00    0.461E-01
DAV:   4    -0.346251659276E+03   -0.21698E-03   -0.16615E-02 16640   0.906E-01    0.212E-01
DAV:   5    -0.346250529331E+03    0.11299E-02   -0.26734E-03 16620   0.403E-01    0.613E-02
DAV:   6    -0.346250137399E+03    0.39193E-03   -0.73712E-04 13650   0.193E-01    0.357E-02
DAV:   7    -0.346249882779E+03    0.25462E-03   -0.66666E-05  6940   0.199E-01    0.165E-02
DAV:   8    -0.346249855746E+03    0.27033E-04   -0.60806E-04 11800   0.173E-01    0.145E-02
DAV:   9    -0.346249896422E+03   -0.40675E-04   -0.21305E-04  7600   0.133E-01    0.812E-03
DAV:  10    -0.346249900191E+03   -0.37697E-05   -0.33998E-05  6390   0.104E-01
   1 F= -.34624990E+03 E0= -.34624990E+03  d E =-.234647E-19
```

Transport needs the bands' slopes within a few kT of each edge, which a uniform mesh smooths over where a valley is narrow. So the levels were found on an 8×6×8 mesh. No band bends sharply enough near an edge to need a finer spacing there. The mesh has 114 distinct k-points. 11 valence and 5 conduction bands come within 1.2 eV of the edges, and BoltzTraP2 fitted each by a Fourier series that reaches 141 Å in real space. The density, the levels and the fit took 1368 s on 60 CPUs (Intel Xeon).

These are the levels in eV that VASP returned at those k-points, beginning with the nearest to either edge. V1 is the highest valence level and C1 the lowest conduction level.

| k | V3 | V2 | V1 | C1 | C2 | C3 |
| --- | --- | --- | --- | --- | --- | --- |
| (0.5, 0, 0.125) | −2.6128 | −2.4020 | −1.8587 | 4.4462 | 4.6934 | 4.8187 |
| (0.5, 0, 0.25) | −2.6129 | −2.4019 | −1.8587 | 4.4462 | 4.6935 | 4.8187 |
| (0.5, 0, 0) | −2.6129 | −2.4021 | −1.8588 | 4.4462 | 4.6935 | 4.8186 |
| (0.375, 0, 0.25) | −2.6124 | −2.4101 | −1.8641 | 4.4670 | 4.7234 | 4.8336 |
| (0.375, 0, 0.125) | −2.6123 | −2.4138 | −1.8642 | 4.4665 | 4.7236 | 4.8332 |
| (0.375, 0, 0) | −2.6124 | −2.4189 | −1.8644 | 4.4658 | 4.7238 | 4.8328 |
| (0.375, 0, −0.25) | −2.6125 | −2.4224 | −1.8645 | 4.4653 | 4.7239 | 4.8325 |
| (0.25, 0, 0.25) | −2.6110 | −2.4419 | −1.8776 | 4.5142 | 4.7931 | 4.8687 |
| (0.25, 0, 0.375) | −2.6110 | −2.4370 | −1.8776 | 4.5145 | 4.7931 | 4.8675 |
| (0.25, 0, 0) | −2.6110 | −2.4658 | −1.8778 | 4.5128 | 4.7928 | 4.8733 |
| (0.25, 0, 0.125) | −2.6109 | −2.4538 | −1.8778 | 4.5135 | 4.7930 | 4.8712 |
| (0.25, 0, −0.125) | −2.6107 | −2.4707 | −1.8778 | 4.5126 | 4.7928 | 4.8741 |
| (0.125, 0, 0) | −2.6086 | −2.5250 | −1.8908 | 4.5560 | 4.8556 | 4.9334 |
| (0.125, 0, 0.125) | −2.6087 | −2.5085 | −1.8909 | 4.5564 | 4.8550 | 4.9271 |
| (0.125, 0, 0.25) | −2.6092 | −2.4857 | −1.8912 | 4.5569 | 4.8537 | 4.9163 |
| (0.125, 0, 0.375) | −2.6097 | −2.4697 | −1.8913 | 4.5573 | 4.8522 | 4.9077 |
| (0, 0, 0) | −2.6064 | −2.5552 | −1.8960 | 4.5719 | 4.8742 | 5.0026 |
| (0, 0, 0.125) | −2.6067 | −2.5440 | −1.8962 | 4.5721 | 4.8728 | 4.9992 |
| (0, 0, 0.25) | −2.6076 | −2.5175 | −1.8966 | 4.5727 | 4.8684 | 4.9773 |
| (0, 0, 0.375) | −2.6086 | −2.4916 | −1.8969 | 4.5732 | 4.8620 | 4.9581 |
| (0, 0, 0.5) | −2.6090 | −2.4814 | −1.8972 | 4.5733 | 4.8587 | 4.9511 |
| (0.5, 0.167, 0) | −2.6210 | −2.3815 | −1.9099 | 4.4898 | 4.6932 | 4.8257 |
| (0.5, 0.167, 0.125) | −2.6211 | −2.3814 | −1.9099 | 4.4898 | 4.6932 | 4.8258 |
| (0.5, 0.167, 0.25) | −2.6211 | −2.3814 | −1.9100 | 4.4898 | 4.6932 | 4.8258 |
| (0.5, 0.167, 0.375) | −2.6210 | −2.3815 | −1.9100 | 4.4898 | 4.6932 | 4.8257 |
| (0.375, 0.167, 0.5) | −2.6211 | −2.3936 | −1.9154 | 4.5112 | 4.7252 | 4.8374 |
| (0.375, 0.167, −0.375) | −2.6211 | −2.3983 | −1.9156 | 4.5106 | 4.7253 | 4.8371 |
| (0.375, 0.167, 0.375) | −2.6206 | −2.3897 | −1.9159 | 4.5120 | 4.7249 | 4.8379 |
| (0.375, 0.167, −0.25) | −2.6206 | −2.4009 | −1.9160 | 4.5104 | 4.7253 | 4.8373 |
| (0.375, 0.167, 0.25) | −2.6198 | −2.3886 | −1.9164 | 4.5125 | 4.7248 | 4.8384 |
| (0.375, 0.167, −0.125) | −2.6198 | −2.3999 | −1.9166 | 4.5109 | 4.7251 | 4.8377 |
| (0.375, 0.167, 0) | −2.6194 | −2.3960 | −1.9169 | 4.5117 | 4.7249 | 4.8382 |
| (0.375, 0.167, 0.125) | −2.6194 | −2.3912 | −1.9169 | 4.5124 | 4.7248 | 4.8385 |
| (0.25, 0.167, −0.375) | −2.6196 | −2.4341 | −1.9302 | 4.5610 | 4.7990 | 4.8713 |
| (0.25, 0.167, −0.25) | −2.6193 | −2.4435 | −1.9306 | 4.5608 | 4.7988 | 4.8730 |
| (0.25, 0.167, 0.5) | −2.6192 | −2.4222 | −1.9307 | 4.5618 | 4.7991 | 4.8690 |
| (0.25, 0.167, −0.125) | −2.6184 | −2.4448 | −1.9315 | 4.5614 | 4.7987 | 4.8735 |
| (0.25, 0.167, 0.375) | −2.6185 | −2.4147 | −1.9317 | 4.5628 | 4.7991 | 4.8674 |
| (0.25, 0.167, 0) | −2.6176 | −2.4371 | −1.9325 | 4.5624 | 4.7988 | 4.8725 |
| (0.25, 0.167, 0.25) | −2.6177 | −2.4158 | −1.9326 | 4.5634 | 4.7990 | 4.8679 |
| (0.25, 0.167, 0.125) | −2.6174 | −2.4252 | −1.9330 | 4.5632 | 4.7989 | 4.8702 |
| (0.125, 0.167, −0.25) | −2.6161 | −2.4878 | −1.9449 | 4.6050 | 4.8651 | 4.9262 |
| (0.125, 0.167, −0.375) | −2.6163 | −2.4682 | −1.9453 | 4.6052 | 4.8636 | 4.9177 |
| (0.125, 0.167, −0.125) | −2.6160 | −2.4969 | −1.9458 | 4.6057 | 4.8659 | 4.9290 |
| (0.125, 0.167, 0.5) | −2.6165 | −2.4495 | −1.9466 | 4.6063 | 4.8617 | 4.9079 |
| (0.125, 0.167, 0) | −2.6159 | −2.4897 | −1.9474 | 4.6069 | 4.8660 | 4.9255 |
| (0.125, 0.167, 0.375) | −2.6165 | −2.4423 | −1.9482 | 4.6075 | 4.8611 | 4.9030 |
| (0.125, 0.167, 0.125) | −2.6163 | −2.4703 | −1.9488 | 4.6079 | 4.8651 | 4.9161 |
| (0.125, 0.167, 0.25) | −2.6164 | −2.4507 | −1.9491 | 4.6082 | 4.8629 | 4.9063 |
| (0, 0.167, −0.25) | −2.6138 | −2.5001 | −1.9511 | 4.6205 | 4.8786 | 4.9799 |
| (0, 0.167, −0.125) | −2.6137 | −2.5188 | −1.9512 | 4.6208 | 4.8828 | 4.9932 |
| (0, 0.167, −0.375) | −2.6147 | −2.4745 | −1.9521 | 4.6213 | 4.8715 | 4.9622 |
| (0, 0.167, 0) | −2.6141 | −2.5193 | −1.9526 | 4.6221 | 4.8835 | 4.9917 |
| (0, 0.167, 0.5) | −2.6158 | −2.4571 | −1.9541 | 4.6227 | 4.8653 | 4.9506 |
| (0, 0.167, 0.125) | −2.6151 | −2.5010 | −1.9547 | 4.6236 | 4.8803 | 4.9762 |
| (0, 0.167, 0.375) | −2.6165 | −2.4575 | −1.9556 | 4.6239 | 4.8659 | 4.9491 |
| (0, 0.167, 0.25) | −2.6162 | −2.4753 | −1.9559 | 4.6243 | 4.8732 | 4.9583 |
| (0.5, 0.333, 0) | −2.6421 | −2.3127 | −2.0391 | 4.5846 | 4.6874 | 4.8514 |
| (0.5, 0.333, 0.125) | −2.6422 | −2.3127 | −2.0393 | 4.5846 | 4.6874 | 4.8514 |
| (0.5, 0.333, 0.25) | −2.6422 | −2.3126 | −2.0392 | 4.5846 | 4.6874 | 4.8514 |
| (0.5, 0.333, 0.375) | −2.6422 | −2.3128 | −2.0392 | 4.5846 | 4.6874 | 4.8514 |
| (0.375, 0.333, −0.375) | −2.6422 | −2.3286 | −2.0457 | 4.6099 | 4.7225 | 4.8560 |
| (0.375, 0.333, 0.5) | −2.6422 | −2.3250 | −2.0453 | 4.6102 | 4.7223 | 4.8559 |
| (0.375, 0.333, −0.25) | −2.6417 | −2.3295 | −2.0470 | 4.6103 | 4.7223 | 4.8568 |
| (0.375, 0.333, 0.375) | −2.6415 | −2.3211 | −2.0460 | 4.6112 | 4.7219 | 4.8566 |
| (0.375, 0.333, −0.125) | −2.6406 | −2.3274 | −2.0485 | 4.6114 | 4.7219 | 4.8577 |
| (0.375, 0.333, 0.25) | −2.6405 | −2.3190 | −2.0476 | 4.6122 | 4.7216 | 4.8575 |
| (0.375, 0.333, 0) | −2.6399 | −2.3235 | −2.0492 | 4.6123 | 4.7216 | 4.8582 |
| (0.375, 0.333, 0.125) | −2.6397 | −2.3199 | −2.0488 | 4.6127 | 4.7214 | 4.8581 |
| (0.25, 0.333, −0.375) | −2.6397 | −2.3615 | −2.0630 | 4.6695 | 4.8056 | 4.8747 |
| (0.25, 0.333, 0.5) | −2.6392 | −2.3521 | −2.0637 | 4.6700 | 4.8052 | 4.8733 |
| (0.25, 0.333, −0.25) | −2.6395 | −2.3664 | −2.0645 | 4.6703 | 4.8056 | 4.8760 |
| (0.25, 0.333, 0.375) | −2.6384 | −2.3439 | −2.0666 | 4.6716 | 4.8048 | 4.8721 |
| (0.25, 0.333, −0.125) | −2.6386 | −2.3638 | −2.0676 | 4.6720 | 4.8055 | 4.8766 |
| (0.5, 0.5, 0) | −2.6654 | −2.1943 | −2.1872 | 4.6564 | 4.6614 | 4.9035 |
| (0.25, 0.333, 0.25) | −2.6375 | −2.3415 | −2.0696 | 4.6734 | 4.8045 | 4.8721 |
| (0.5, 0.5, 0.125) | −2.6665 | −2.1933 | −2.1884 | 4.6572 | 4.6607 | 4.9046 |
| (0.25, 0.333, 0) | −2.6375 | −2.3554 | −2.0704 | 4.6737 | 4.8051 | 4.8757 |
| (0.25, 0.333, 0.125) | −2.6371 | −2.3462 | −2.0711 | 4.6742 | 4.8047 | 4.8736 |
| (0.5, 0.5, 0.25) | −2.6690 | −2.1909 | −2.1909 | 4.6589 | 4.6590 | 4.9071 |
| (0.125, 0.333, −0.375) | −2.6355 | −2.3932 | −2.0815 | 4.7149 | 4.8843 | 4.9062 |
| (0.125, 0.333, −0.25) | −2.6358 | −2.4052 | −2.0817 | 4.7155 | 4.8888 | 4.9086 |
| (0.125, 0.333, 0.5) | −2.6355 | −2.3773 | −2.0847 | 4.7166 | 4.8768 | 4.9030 |
| (0.125, 0.333, −0.125) | −2.6360 | −2.4060 | −2.0853 | 4.7183 | 4.8905 | 4.9071 |
| (0, 0.333, −0.25) | −2.6332 | −2.4180 | −2.0888 | 4.7281 | 4.8959 | 4.9572 |
| (0.125, 0.333, 0.375) | −2.6359 | −2.3667 | −2.0895 | 4.7197 | 4.8706 | 4.9010 |
| (0.125, 0.333, 0) | −2.6363 | −2.3951 | −2.0901 | 4.7214 | 4.8886 | 4.9019 |
| (0, 0.333, −0.375) | −2.6335 | −2.4001 | −2.0908 | 4.7288 | 4.8847 | 4.9525 |
| (0, 0.333, −0.125) | −2.6339 | −2.4258 | −2.0911 | 4.7302 | 4.9008 | 4.9585 |
| (0.125, 0.333, 0.25) | −2.6362 | −2.3674 | −2.0932 | 4.7224 | 4.8715 | 4.8999 |
| (0.125, 0.333, 0.125) | −2.6363 | −2.3789 | −2.0933 | 4.7232 | 4.8798 | 4.8996 |
| (0, 0.333, 0.5) | −2.6344 | −2.3828 | −2.0957 | 4.7321 | 4.8726 | 4.9484 |
| (0, 0.333, 0) | −2.6350 | −2.4186 | −2.0961 | 4.7342 | 4.8974 | 4.9544 |
| (0, 0.333, 0.375) | −2.6355 | −2.3759 | −2.1010 | 4.7360 | 4.8674 | 4.9463 |
| (0, 0.333, 0.125) | −2.6360 | −2.4008 | −2.1013 | 4.7375 | 4.8860 | 4.9490 |
| (0.375, 0.5, 0.125) | −2.6650 | −2.2046 | −2.1952 | 4.6893 | 4.6943 | 4.9008 |
| (0.375, 0.5, 0) | −2.6645 | −2.2062 | −2.1967 | 4.6895 | 4.6944 | 4.9015 |
| (0, 0.333, 0.25) | −2.6362 | −2.3833 | −2.1032 | 4.7383 | 4.8731 | 4.9463 |
| (0.375, 0.5, 0.25) | −2.6671 | −2.2007 | −2.1968 | 4.6907 | 4.6927 | 4.9032 |
| (0.375, 0.5, −0.25) | −2.6659 | −2.2046 | −2.2008 | 4.6910 | 4.6931 | 4.9048 |
| (0.25, 0.5, 0.25) | −2.6636 | −2.2286 | −2.2165 | 4.7657 | 4.7695 | 4.9041 |
| (0.25, 0.5, 0.125) | −2.6627 | −2.2340 | −2.2167 | 4.7659 | 4.7714 | 4.9027 |
| (0.25, 0.5, 0.375) | −2.6650 | −2.2212 | −2.2212 | 4.7672 | 4.7672 | 4.9083 |
| (0.25, 0.5, 0) | −2.6631 | −2.2344 | −2.2221 | 4.7678 | 4.7716 | 4.9053 |
| (0.25, 0.5, −0.125) | −2.6644 | −2.2294 | −2.2294 | 4.7702 | 4.7702 | 4.9103 |
| (0.125, 0.5, 0.25) | −2.6607 | −2.2607 | −2.2380 | 4.8157 | 4.8307 | 4.9370 |
| (0.125, 0.5, 0.375) | −2.6612 | −2.2510 | −2.2416 | 4.8180 | 4.8241 | 4.9384 |
| (0.125, 0.5, 0.125) | −2.6610 | −2.2649 | −2.2420 | 4.8191 | 4.8340 | 4.9367 |
| (0, 0.5, 0.375) | −2.6595 | −2.2681 | −2.2486 | 4.8243 | 4.8405 | 4.9658 |
| (0, 0.5, 0.25) | −2.6596 | −2.2765 | −2.2486 | 4.8245 | 4.8476 | 4.9653 |
| (0.125, 0.5, 0) | −2.6618 | −2.2610 | −2.2515 | 4.8259 | 4.8321 | 4.9378 |
| (0, 0.5, 0.5) | −2.6602 | −2.2565 | −2.2565 | 4.8308 | 4.8309 | 4.9662 |
| (0, 0.5, 0.125) | −2.6605 | −2.2767 | −2.2568 | 4.8316 | 4.8481 | 4.9652 |
| (0, 0.5, 0) | −2.6615 | −2.2684 | −2.2683 | 4.8413 | 4.8414 | 4.9653 |

BoltzTraP2 returned −1.8587 eV for the valence band's top and 4.4462 eV for the conduction band's bottom. Their difference is a gap of 6.305 eV, against 6.284 eV in the run that relaxed the cell, which had rVV10 and other settings. A semilocal gap is too narrow, and a hybrid functional widens it by mixing in exact exchange. In separate runs in our DFT code, the dielectric-dependent hybrid of r²SCAN made this state's gap 4.034 eV wider than r²SCAN did, so for transport the two sides were moved that much further apart. That matters only for carriers that heat excites across it, and leaves the masses as they are.

A series can swing between its points, so 24 further k-points beside the edges were calculated and kept out of the fit:

| k | V1 calculated | V1 fitted | C1 calculated | C1 fitted |
| --- | --- | --- | --- | --- |
| (0.379, −0.012, 0.003) | −1.8643 | −1.8644 | 4.4649 | 4.4650 |
| (0.355, −0.009, 0.021) | −1.8662 | −1.8663 | 4.4722 | 4.4723 |
| (0.363, 0.032, −0.059) | −1.8676 | −1.8681 | 4.4712 | 4.4713 |
| (0.324, 0.059, −0.016) | −1.8764 | −1.8779 | 4.4896 | 4.4902 |
| (0.379, −0.012, 0.254) | −1.8641 | −1.8641 | 4.4661 | 4.4662 |
| (0.355, −0.009, 0.271) | −1.8660 | −1.8660 | 4.4735 | 4.4735 |
| (0.363, 0.032, 0.191) | −1.8673 | −1.8678 | 4.4725 | 4.4727 |
| (0.324, 0.059, 0.234) | −1.8761 | −1.8774 | 4.4910 | 4.4915 |
| (0.379, −0.012, −0.246) | −1.8645 | −1.8646 | 4.4645 | 4.4645 |
| (0.355, −0.009, −0.229) | −1.8664 | −1.8665 | 4.4717 | 4.4717 |
| (0.363, 0.032, −0.309) | −1.8674 | −1.8679 | 4.4710 | 4.4712 |
| (0.324, 0.059, −0.266) | −1.8760 | −1.8775 | 4.4890 | 4.4896 |
| (−0.496, −0.012, 0.003) | −1.8591 | −1.8591 | 4.4465 | 4.4465 |
| (0.48, −0.009, 0.021) | −1.8591 | −1.8591 | 4.4469 | 4.4469 |
| (0.488, 0.032, −0.059) | −1.8608 | −1.8613 | 4.4481 | 4.4482 |
| (0.449, 0.059, −0.016) | −1.8665 | −1.8680 | 4.4555 | 4.4560 |
| (−0.496, −0.012, 0.129) | −1.8590 | −1.8591 | 4.4464 | 4.4465 |
| (0.48, −0.009, 0.146) | −1.8590 | −1.8590 | 4.4470 | 4.4470 |
| (0.488, 0.032, 0.066) | −1.8608 | −1.8613 | 4.4482 | 4.4483 |
| (0.449, 0.059, 0.109) | −1.8663 | −1.8678 | 4.4558 | 4.4563 |
| (−0.496, −0.012, 0.254) | −1.8590 | −1.8591 | 4.4464 | 4.4464 |
| (0.48, −0.009, 0.271) | −1.8589 | −1.8590 | 4.4470 | 4.4470 |
| (0.488, 0.032, 0.191) | −1.8607 | −1.8612 | 4.4482 | 4.4484 |
| (0.449, 0.059, 0.234) | −1.8663 | −1.8677 | 4.4560 | 4.4564 |

Over all the bands, weighted by how near each level is to its edge, the root mean square miss is 0.6 meV. The series doesn't overshoot the calculated edges.

### Valleys and band edges

A valley is a minimum of a band's distance from the gap. Minima with a barrier of under 15 meV between them count as one valley, which is placed at a point of symmetry if it holds one, and its depth is that of its lowest point. These lie within 0.3 eV of their edge. Copies are those that symmetry makes, less any that are joined in that way, and more copies or bands hold more carriers at the same energy.

| Carriers | k | Depth (eV) | Copies | Bands |
| --- | --- | --- | --- | --- |
| holes | (0.5, 0, 0) | 0.000 | 1 | 1 |
| electrons | (0.5, 0, 0) | 0.000 | 1 | 1 |
| electrons | (0.5, 0.5, 0) | 0.213 | 1 | 1 |

The highest valence band is 0.41 eV wide among the calculated points, and the lowest conduction band 0.40 eV.

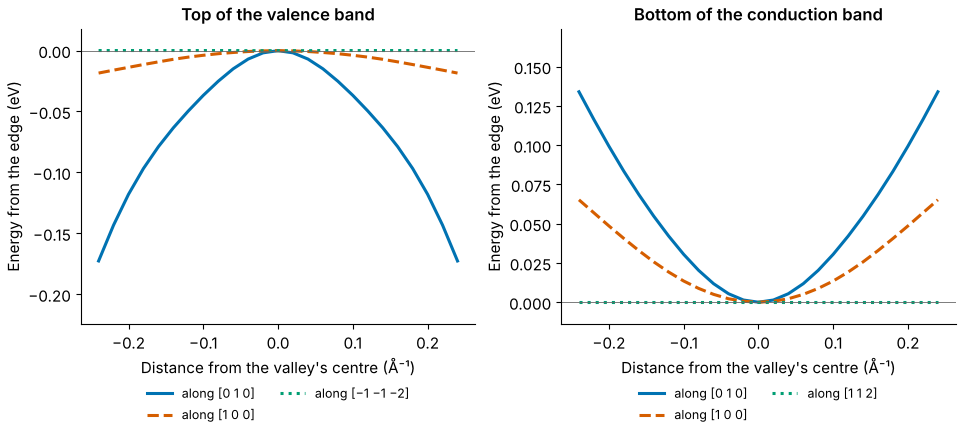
The interpolated bands of NaB4SbF16 (S1) near each edge, in r²SCAN, along the three principal axes of that side's conductivity. Thick lines are the band at the edge, and thin ones any of the next three that come into view. The two panels have their own scales.

The band at the holes' edge, in eV from that edge, through k = (0.5, 0, 0):

| Distance (Å⁻¹) | Along [0 1 0] | Along [1 0 0] | Along [−1 −1 −2] |
| --- | --- | --- | --- |
| −0.24 | −0.1727 | −0.0185 | 0.0000 |
| −0.22 | −0.1433 | −0.0161 | 0.0000 |
| −0.20 | −0.1180 | −0.0138 | 0.0000 |
| −0.18 | −0.0968 | −0.0115 | 0.0000 |
| −0.16 | −0.0789 | −0.0093 | 0.0000 |
| −0.14 | −0.0634 | −0.0072 | 0.0000 |
| −0.12 | −0.0496 | −0.0054 | 0.0000 |
| −0.10 | −0.0368 | −0.0039 | 0.0000 |
| −0.08 | −0.0252 | −0.0026 | 0.0000 |
| −0.06 | −0.0150 | −0.0016 | 0.0000 |
| −0.04 | −0.0070 | −0.0008 | −0.0001 |
| −0.02 | −0.0019 | −0.0003 | −0.0001 |
| 0.00 | −0.0001 | −0.0001 | −0.0001 |
| 0.02 | −0.0019 | −0.0003 | −0.0001 |
| 0.04 | −0.0070 | −0.0008 | −0.0001 |
| 0.06 | −0.0150 | −0.0016 | 0.0000 |
| 0.08 | −0.0252 | −0.0026 | 0.0000 |
| 0.10 | −0.0368 | −0.0039 | 0.0000 |
| 0.12 | −0.0496 | −0.0054 | 0.0000 |
| 0.14 | −0.0634 | −0.0072 | 0.0000 |
| 0.16 | −0.0789 | −0.0093 | 0.0000 |
| 0.18 | −0.0968 | −0.0115 | 0.0000 |
| 0.20 | −0.1180 | −0.0138 | 0.0000 |
| 0.22 | −0.1433 | −0.0161 | 0.0000 |
| 0.24 | −0.1727 | −0.0185 | 0.0000 |

Its rise is its mean move away from the gap at ±0.04 Å⁻¹, and a parabola has m/mₑ = 3.81 eV Å² × k² over that rise. These masses are the fitted series' at this one point, and the next section's average over all the warm carriers.

| Along | Rise (meV) | Mass (mₑ) |
| --- | --- | --- |
| [0 1 0] | 6.90 | 0.88 |
| [1 0 0] | 0.70 | 8.7 |
| [−1 −1 −2] | 0.00 | flat |

The band at the electrons' edge, in eV from that edge, through k = (0.5, 0, 0):

| Distance (Å⁻¹) | Along [0 1 0] | Along [1 0 0] | Along [1 1 2] |
| --- | --- | --- | --- |
| −0.24 | 0.1340 | 0.0652 | 0.0000 |
| −0.22 | 0.1163 | 0.0569 | 0.0000 |
| −0.20 | 0.0994 | 0.0486 | 0.0000 |
| −0.18 | 0.0834 | 0.0406 | 0.0000 |
| −0.16 | 0.0686 | 0.0329 | 0.0000 |
| −0.14 | 0.0548 | 0.0257 | 0.0000 |
| −0.12 | 0.0421 | 0.0192 | 0.0000 |
| −0.10 | 0.0305 | 0.0135 | 0.0000 |
| −0.08 | 0.0203 | 0.0088 | 0.0000 |
| −0.06 | 0.0118 | 0.0050 | 0.0000 |
| −0.04 | 0.0054 | 0.0022 | 0.0000 |
| −0.02 | 0.0014 | 0.0006 | 0.0000 |
| 0.00 | 0.0000 | 0.0000 | 0.0000 |
| 0.02 | 0.0014 | 0.0006 | 0.0000 |
| 0.04 | 0.0054 | 0.0022 | 0.0000 |
| 0.06 | 0.0118 | 0.0050 | 0.0000 |
| 0.08 | 0.0203 | 0.0088 | 0.0000 |
| 0.10 | 0.0305 | 0.0135 | 0.0000 |
| 0.12 | 0.0421 | 0.0192 | 0.0000 |
| 0.14 | 0.0548 | 0.0257 | 0.0000 |
| 0.16 | 0.0686 | 0.0329 | 0.0000 |
| 0.18 | 0.0834 | 0.0406 | 0.0000 |
| 0.20 | 0.0994 | 0.0486 | 0.0000 |
| 0.22 | 0.1163 | 0.0569 | 0.0000 |
| 0.24 | 0.1340 | 0.0652 | 0.0000 |

Its rises and masses are found in the same way.

| Along | Rise (meV) | Mass (mₑ) |
| --- | --- | --- |
| [0 1 0] | 5.40 | 1.1 |
| [1 0 0] | 2.20 | 2.8 |
| [1 1 2] | 0.00 | flat |

### Effective masses

The mass that counts for conduction averages over every valley and band that the carriers occupy. With one time τ between collisions, σ = ne²τ/m, so the calculated σ/τ and n give the tensor 1/m without any knowledge of τ.

For holes at 300 K, BoltzTraP2 returned these densities and conductivities, with σ/τ in 10¹⁶ S/(m s):

| Fermi level into the band (eV) | Holes per cm³ | xx | xy | xz | yy | yz | zz |
| --- | --- | --- | --- | --- | --- | --- | --- |
| −0.270 | 1.20×10¹⁶ | 0.0039 | 0.0000 | −0.0102 | 0.0013 | 0.0000 | 0.0264 |
| −0.250 | 2.61×10¹⁶ | 0.0086 | 0.0000 | −0.0221 | 0.0028 | 0.0000 | 0.0573 |
| −0.230 | 5.66×10¹⁶ | 0.0186 | 0.0000 | −0.0480 | 0.0060 | 0.0000 | 0.1242 |
| −0.210 | 1.23×10¹⁷ | 0.0402 | 0.0000 | −0.1041 | 0.0131 | 0.0000 | 0.2694 |
| −0.190 | 2.66×10¹⁷ | 0.0872 | 0.0000 | −0.2256 | 0.0283 | 0.0000 | 0.5838 |
| −0.170 | 5.76×10¹⁷ | 0.1890 | 0.0000 | −0.4888 | 0.0614 | 0.0000 | 1.2651 |
| −0.150 | 1.25×10¹⁸ | 0.4094 | 0.0000 | −1.0587 | 0.1328 | 0.0000 | 2.7401 |
| −0.130 | 2.70×10¹⁸ | 0.8859 | 0.0000 | −2.2906 | 0.2872 | 0.0000 | 5.9290 |
| −0.110 | 5.84×10¹⁸ | 1.9128 | 0.0000 | −4.9461 | 0.6189 | 0.0000 | 12.8021 |
| −0.090 | 1.26×10¹⁹ | 4.1118 | 0.0000 | −10.6323 | 1.3252 | 0.0000 | 27.5200 |
| −0.070 | 2.68×10¹⁹ | 8.7566 | 0.0000 | −22.6427 | 2.7981 | 0.0000 | 58.6069 |
| −0.050 | 5.61×10¹⁹ | 18.2963 | 0.0000 | −47.3093 | 5.7429 | −0.0001 | 122.4530 |

Between those rows, the 1.0×10¹⁷ holes per cm³ of a net doping of 10¹⁷ have this σ/τ, in the same unit:

```
    0.032794     0.000000    -0.084799
    0.000000     0.010650     0.000000
   -0.084799     0.000000     0.219487
```

Dividing by ne²/mₑ = 0.2818, also in that unit, gives 1/m in 1/mₑ:

```
    0.11637     0.00000    -0.30092
    0.00000     0.03779     0.00000
   -0.30092     0.00000     0.77889
```

Its principal masses are 1.1 along [0 1 0], 26 along [1 0 0] and over 30 along [1 1 2]. The conductivity mass of grains side by side is their harmonic mean, 3.22 mₑ. The Fermi level lies 0.215 eV from the edge, inside the gap, where one parabolic band of free electrons would hold 6.06×10¹⁵ per cm³. The density-of-states mass is therefore (1.00×10¹⁷/6.06×10¹⁵)^(2/3) = 6.48 mₑ.

With four different tenths of the k-points left out of the fit, though never the two at the edges, the conductivity mass is 3.217, 3.222, 3.227 and 3.227. Its largest change, 0.012 mₑ, is taken as the error from the sampling.

For electrons at 300 K, BoltzTraP2 returned these densities and conductivities, with σ/τ in 10¹⁶ S/(m s):

| Fermi level into the band (eV) | Electrons per cm³ | xx | xy | xz | yy | yz | zz |
| --- | --- | --- | --- | --- | --- | --- | --- |
| −0.250 | 1.41×10¹⁶ | 0.0038 | 0.0000 | −0.0097 | 0.0115 | 0.0000 | 0.0251 |
| −0.230 | 3.05×10¹⁶ | 0.0081 | 0.0000 | −0.0210 | 0.0249 | 0.0000 | 0.0545 |
| −0.210 | 6.62×10¹⁶ | 0.0176 | 0.0000 | −0.0456 | 0.0540 | 0.0000 | 0.1181 |
| −0.190 | 1.43×10¹⁷ | 0.0382 | 0.0000 | −0.0988 | 0.1170 | 0.0000 | 0.2559 |
| −0.170 | 3.11×10¹⁷ | 0.0828 | 0.0000 | −0.2142 | 0.2536 | 0.0000 | 0.5545 |
| −0.150 | 6.73×10¹⁷ | 0.1794 | 0.0000 | −0.4639 | 0.5493 | 0.0000 | 1.2011 |
| −0.130 | 1.46×10¹⁸ | 0.3883 | 0.0000 | −1.0038 | 1.1884 | 0.0000 | 2.5989 |
| −0.110 | 3.15×10¹⁸ | 0.8383 | 0.0000 | −2.1674 | 2.5654 | 0.0000 | 5.6116 |
| −0.090 | 6.77×10¹⁸ | 1.8022 | 0.0000 | −4.6593 | 5.5122 | 0.0000 | 12.0631 |
| −0.070 | 1.44×10¹⁹ | 3.8382 | 0.0000 | −9.9231 | 11.7273 | 0.0000 | 25.6914 |
| −0.050 | 3.03×10¹⁹ | 8.0210 | 0.0000 | −20.7375 | 24.4529 | 0.0000 | 53.6905 |
| −0.030 | 6.14×10¹⁹ | 16.1708 | 0.0001 | −41.8086 | 49.0658 | −0.0003 | 108.2450 |

Between those rows, the 1.0×10¹⁷ electrons per cm³ of a net doping of 10¹⁷ have this σ/τ, in the same unit:

```
    0.0267     0.0000    -0.0689
    0.0000     0.0816     0.0000
   -0.0689     0.0000     0.1784
```

Dividing by ne²/mₑ = 0.2818, also in that unit, gives 1/m in 1/mₑ:

```
    0.095     0.000    -0.245
    0.000     0.290     0.000
   -0.245     0.000     0.633
```

Its principal masses are 1.4 along [0 1 0], 3.5 along [1 0 0] and over 30 along [1 1 2]. The conductivity mass of grains side by side is their harmonic mean, 2.95 mₑ. The Fermi level lies 0.199 eV from the edge, inside the gap, where one parabolic band of free electrons would hold 1.12×10¹⁶ per cm³. The density-of-states mass is therefore (1.00×10¹⁷/1.12×10¹⁶)^(2/3) = 4.29 mₑ.

With four different tenths of the k-points left out of the fit, though never the two at the edges, the conductivity mass is 2.949, 2.949, 2.952 and 2.952. Its largest change, 0.0032 mₑ, is taken as the error from the sampling. BoltzTraP2's four fits and sums, for both carriers, took 18 s on 4 CPUs (Intel Xeon).

Hotter carriers reach further from the edge, where a band is no longer a parabola and other valleys begin:

| Carriers | T (K) | Lightest | Middle | Heaviest | Conductivity mass | Density-of-states mass |
| --- | --- | --- | --- | --- | --- | --- |
| holes | 300 | 1.12 | 26.5 | over 30 | 3.22 | 6.48 |
| holes | 600 | 1.20 | over 30 | over 30 | 3.52 | 5.03 |
| holes | 900 | 1.27 | over 30 | over 30 | 3.72 | 4.19 |
| electrons | 300 | 1.37 | 3.45 | over 30 | 2.95 | 4.29 |
| electrons | 600 | 1.63 | 4.79 | over 30 | 3.64 | 3.74 |
| electrons | 900 | 2.03 | 6.07 | over 30 | 4.56 | 3.57 |

### Deformation potentials

A sound wave scatters a carrier by moving its level. So the cell was stretched and sheared by 1% in each of the six ways, which takes 6 distinct runs, and every level was followed on a 4×3×4 mesh, without spin–orbit coupling. The atoms shift with each strain, as they would in a sound wave, by the linear response of the potential PET-MAD, at most 0.058 Å here. Without rVV10 the cell isn't quite at rest, so a strain can lower the energy. A periodic cell has no vacuum to measure from, so levels are measured from the mean electrostatic potential at the atoms' cores. The table has the highest valence and lowest conduction levels on that mesh. The first strained cell took 379 s on 60 CPUs (AMD EPYC).

For the unstrained cell VASP printed:

```
       N       E                     dE             d eps       ncg     rms          rms(c)
DAV:   1    -0.346233509781E+03   -0.34623E+03   -0.73524E+00 15830   0.188E+01    0.197E+00
DAV:   2    -0.346231489487E+03    0.20203E-02   -0.82036E-01 16310   0.615E+00    0.116E+00
DAV:   3    -0.346226837544E+03    0.46519E-02   -0.13432E-01 18290   0.224E+00    0.457E-01
DAV:   4    -0.346227389981E+03   -0.55244E-03   -0.15836E-02 18510   0.888E-01    0.210E-01
DAV:   5    -0.346226356735E+03    0.10332E-02   -0.24805E-03 17570   0.396E-01    0.598E-02
DAV:   6    -0.346226012093E+03    0.34464E-03   -0.65371E-04 14380   0.185E-01    0.350E-02
DAV:   7    -0.346225811610E+03    0.20048E-03   -0.11798E-04  7920   0.207E-01    0.169E-02
DAV:   8    -0.346225824029E+03   -0.12419E-04   -0.62605E-04 12610   0.167E-01    0.143E-02
DAV:   9    -0.346225868745E+03   -0.44716E-04   -0.19044E-04  7970   0.127E-01    0.800E-03
DAV:  10    -0.346225874244E+03   -0.54992E-05   -0.33304E-05  7020   0.104E-01
   1 F= -.34622587E+03 E0= -.34622587E+03  d E =-.154290E-14
```

Its potentials at the cores, in eV, are B −34.2242, B −34.2231, B −34.2267, B −34.2861, B −33.9025, B −33.9028, B −34.2273, B −34.2857, F −121.5912, F −121.5904, F −122.1914, F −122.0941, F −121.9496, F −123.0258, F −121.8342, F −121.7769, F −121.7767, F −121.6781, F −121.4201, F −121.4202, F −121.7701, F −122.6401, F −122.4965, F −122.4967, F −122.4240, F −122.6400, F −121.7705, F −121.7792, F −121.6784, F −122.1908, F −122.0941, F −121.9499, F −123.0263, F −121.8337, F −121.5358, F −121.5350, F −122.4242, F −121.7801, F −121.7324, F −121.7320, Na −51.2283, Na −51.2281, Sb −92.8318 and Sb −92.8321. A shift in the table is the change in a level less the change in their mean.

| Strain | Energy change (meV) | Core potential (eV) | Valence top (eV) | Conduction bottom (eV) | Top's shift (meV) | Bottom's shift (meV) |
| --- | --- | --- | --- | --- | --- | --- |
| none | 0.0 | −101.4836 | −1.8583 | 4.4465 | 0.0 | 0.0 |
| +xx | −28.4 | −101.5536 | −1.9608 | 4.3578 | −32.5 | −18.7 |
| +yy | −29.3 | −101.5517 | −1.9785 | 4.3016 | −52.0 | −76.7 |
| +zz | −35.3 | −101.5574 | −1.9686 | 4.3654 | −36.5 | −7.3 |
| +yz | 2.9 | −101.4833 | −1.8576 | 4.4466 | +0.5 | −0.1 |
| +xz | 2.5 | −101.4836 | −1.8414 | 4.4443 | +16.9 | −2.2 |
| +xy | 0.3 | −101.4835 | −1.8567 | 4.4462 | +1.5 | −0.4 |

A deformation potential is the size of a level's shift over the strain. AMSET takes each level's own. To sum them up, each level counts by exp(−ΔE/30 meV), where ΔE is its distance from the edge. These levels have 100% of the weight at the holes' edge, with their potentials in eV:

| Level | k | ΔE (meV) | Weight | xx | yy | zz | yz | xz | xy |
| --- | --- | --- | --- | --- | --- | --- | --- | --- | --- |
| V1 | (0.5, 0, 0.25) | 0 | 0.106 | 3.25 | 5.20 | 3.65 | 0.05 | 1.69 | 0.11 |
| V1 | (0.5, 0, −0.25) | 0 | 0.106 | 3.25 | 5.20 | 3.65 | 0.05 | 1.69 | 0.11 |
| V1 | (0.5, 0, 0) | 0 | 0.106 | 3.25 | 5.19 | 3.65 | 0.06 | 1.69 | 0.12 |
| V1 | (0.5, 0, 0.5) | 0 | 0.106 | 3.25 | 5.19 | 3.65 | 0.06 | 1.69 | 0.12 |
| V1 | (0.25, 0, 0.25) | 19 | 0.057 | 3.51 | 5.10 | 3.98 | 0.05 | 1.80 | 0.12 |
| V1 | (0.25, 0, 0.5) | 19 | 0.057 | 3.51 | 5.10 | 3.98 | 0.05 | 1.80 | 0.12 |
| V1 | (−0.25, 0, 0.5) | 19 | 0.057 | 3.51 | 5.10 | 3.98 | 0.05 | 1.80 | 0.12 |
| V1 | (−0.25, 0, −0.25) | 19 | 0.057 | 3.51 | 5.10 | 3.98 | 0.05 | 1.80 | 0.12 |
| V1 | (0.25, 0, 0) | 19 | 0.056 | 3.52 | 5.07 | 4.02 | 0.04 | 1.78 | 0.11 |
| V1 | (0.25, 0, −0.25) | 19 | 0.056 | 3.52 | 5.08 | 4.02 | 0.04 | 1.78 | 0.11 |
| V1 | (−0.25, 0, 0) | 19 | 0.056 | 3.52 | 5.07 | 4.02 | 0.04 | 1.78 | 0.11 |
| V1 | (−0.25, 0, 0.25) | 19 | 0.056 | 3.52 | 5.08 | 4.02 | 0.04 | 1.78 | 0.11 |
| V1 | (0, 0, 0) | 37 | 0.031 | 3.80 | 4.97 | 4.41 | 0.04 | 1.90 | 0.12 |
| V1 | (0, 0, 0.25) | 38 | 0.030 | 3.77 | 4.99 | 4.37 | 0.05 | 1.91 | 0.13 |
| V1 | (0, 0, −0.25) | 38 | 0.030 | 3.77 | 4.99 | 4.37 | 0.05 | 1.91 | 0.13 |
| V1 | (0, 0, 0.5) | 38 | 0.029 | 3.75 | 5.01 | 4.32 | 0.06 | 1.93 | 0.13 |

The mean over all the levels is:

```
    3.43     0.12     1.76
    0.12     5.12     0.05
    1.76     0.05     3.89
```

These levels have 98% of the weight at the electrons' edge, with their potentials in eV:

| Level | k | ΔE (meV) | Weight | xx | yy | zz | yz | xz | xy |
| --- | --- | --- | --- | --- | --- | --- | --- | --- | --- |
| C1 | (0.5, 0, 0) | 0 | 0.200 | 1.86 | 7.67 | 0.73 | 0.01 | 0.22 | 0.02 |
| C1 | (0.5, 0, 0.25) | 0 | 0.200 | 1.87 | 7.67 | 0.73 | 0.01 | 0.22 | 0.02 |
| C1 | (0.5, 0, 0.5) | 0 | 0.200 | 1.86 | 7.67 | 0.73 | 0.01 | 0.22 | 0.02 |
| C1 | (0.5, 0, −0.25) | 0 | 0.200 | 1.87 | 7.67 | 0.73 | 0.01 | 0.22 | 0.02 |
| C1 | (0.25, 0, 0) | 67 | 0.022 | 2.08 | 6.57 | 0.44 | 0.01 | 0.28 | 0.01 |
| C1 | (0.25, 0, −0.25) | 67 | 0.022 | 2.08 | 6.57 | 0.44 | 0.01 | 0.28 | 0.01 |
| C1 | (−0.25, 0, 0) | 67 | 0.022 | 2.08 | 6.57 | 0.44 | 0.01 | 0.28 | 0.01 |
| C1 | (−0.25, 0, 0.25) | 67 | 0.022 | 2.08 | 6.57 | 0.44 | 0.01 | 0.28 | 0.01 |
| C1 | (0.25, 0, 0.25) | 68 | 0.021 | 2.10 | 6.56 | 0.43 | 0.02 | 0.27 | 0.02 |
| C1 | (0.25, 0, 0.5) | 68 | 0.021 | 2.10 | 6.56 | 0.43 | 0.02 | 0.27 | 0.02 |
| C1 | (−0.25, 0, 0.5) | 68 | 0.021 | 2.10 | 6.56 | 0.43 | 0.02 | 0.27 | 0.02 |
| C1 | (−0.25, 0, −0.25) | 68 | 0.021 | 2.10 | 6.56 | 0.43 | 0.02 | 0.27 | 0.02 |
| C1 | (0, 0, 0) | 126 | 0.003 | 2.59 | 5.33 | 0.34 | 0.02 | 0.22 | 0.06 |
| C1 | (0, 0, 0.25) | 126 | 0.003 | 2.59 | 5.35 | 0.34 | 0.01 | 0.23 | 0.06 |
| C1 | (0, 0, −0.25) | 126 | 0.003 | 2.59 | 5.35 | 0.34 | 0.01 | 0.23 | 0.06 |
| C1 | (0, 0, 0.5) | 127 | 0.003 | 2.57 | 5.37 | 0.33 | 0.01 | 0.22 | 0.06 |

The mean over all the levels is:

```
    1.91     0.02     0.23
    0.02     7.47     0.01
    0.23     0.01     0.67
```

### The undoped crystal

A band holds carriers as N = 2(m kT/2πħ²)^(3/2) levels at its edge would, with m the density-of-states mass above. Heat then excites nᵢ = √(N_c N_v) exp(−E_g/2kT) of each kind. The gap is 6.305 + 4.034 = 10.339 eV, with the correction from the dielectric-dependent hybrid of r²SCAN, and is kept at its value for atoms at rest. Hybrids differ in how much exact exchange they mix in, and so in the gap. In the calculation of this polymorph's optics, HSE06 widens it by 7.201 − 6.284 = 0.917 eV. That would multiply nᵢ at 300 K by exp((4.034 − 0.917) eV/2kT), which is about 1.5×10²⁶, and shows how uncertain nᵢ is.

| T (K) | N_c (per cm³) | N_v (per cm³) | E_g/2kT | nᵢ (per cm³) | Fermi level above the valence top (eV) |
| --- | --- | --- | --- | --- | --- |
| 300 | 2.23×10²⁰ | 4.14×10²⁰ | 199.96 | 4.36×10⁻⁶⁷ | 5.177 |
| 600 | 5.14×10²⁰ | 8.01×10²⁰ | 99.98 | 2.43×10⁻²³ | 5.181 |
| 900 | 8.79×10²⁰ | 1.12×10²¹ | 66.65 | 1.12×10⁻⁸ | 5.179 |

### Limits

A mass's error bar is its largest change when a tenth of the k-points is left out of the fit. That covers the sampling alone, and not the functional or the model. Along [1 0 0] and [1 1 2] the electrons' mass is over 3, so their motion that way would be by hopping, and band transport's values along it aren't to be believed. Spin–orbit coupling is left out of S1, though heavy elements make up much of a band edge in the run that relaxed the cell, so that side's mass is uncertain. No Boltzmann mobility is given for holes. The holes' conductivity mass is over 3 electron masses, so they would go only about an atomic spacing between collisions, and band transport doesn't describe them. No Boltzmann mobility is given for electrons. It would need the static permittivity and the elastic constants of this cell from DFT. Whether the crystal can be doped is a question for its defects.

## Thermoelectric transport in NaB4SbF16 (S1)

The bands are VASP's, in r²SCAN, with a Hubbard U where the polymorph has one.

The values are those of state S1, which stands for the polymorph. The bands, and any rates of scattering, are those of the calculation of the carriers.

### From the bands alone

The Seebeck coefficient S is the mean entropy that a carrier takes with it, over its charge. It depends on how the time between collisions changes with energy, and not on its size, so with few carriers, all of one kind, the bands nearly settle it. Rigid bands are filled to each doping. Two simple models show how much it hangs on the scattering: one time for all carriers, and a rate in proportion to the density of states, as sound waves give. σ/τ is the conductivity for each second of that one time. A mean S is tr(σS)/tr σ, in which each direction counts by its conductivity, so off-diagonal terms can put it outside the three entries shown. The second model's rate can turn the sign of S, which is that model's doing and no prediction. Where heat excites about as many carriers as the doping gives, electrons and holes cancel in S, which then hangs on the gap and on the ratio of their times.

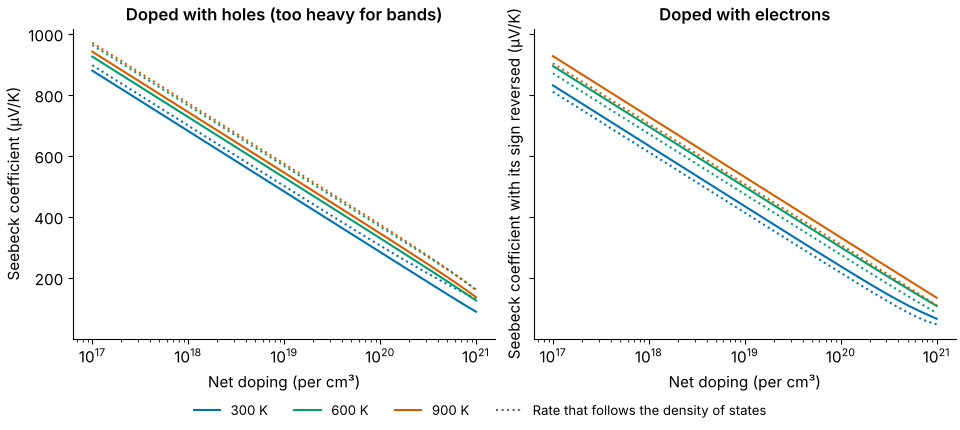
The Seebeck coefficient of NaB4SbF16 (S1) from its bands alone, for grains side by side. Solid lines give every carrier the same time between collisions, and dotted ones a rate of scattering in proportion to the density of states. Where the carriers are too heavy for bands, the values are only formal.

With holes, which are too heavy for band transport, so that these are formal values, BoltzTraP2's sums give the following, with S in μV/K:

| T (K) | Net doping per cm³ | Fermi level into the band (eV) | S xx | S yy | S zz | Mean S | Mean S in the second model | σ/τ (S/(m s)) |
| --- | --- | --- | --- | --- | --- | --- | --- | --- |
| 300 | 10¹⁷ | −0.215 | +967 | +826 | +888 | +880 | +897 | 8.76×10¹⁴ |
| 300 | 3×10¹⁷ | −0.187 | +874 | +731 | +795 | +785 | +803 | 2.63×10¹⁵ |
| 300 | 10¹⁸ | −0.156 | +772 | +627 | +689 | +681 | +699 | 8.77×10¹⁵ |
| 300 | 3×10¹⁸ | −0.127 | +673 | +532 | +595 | +587 | +604 | 2.63×10¹⁶ |
| 300 | 10¹⁹ | −0.096 | +569 | +429 | +490 | +483 | +501 | 8.75×10¹⁶ |
| 300 | 3×10¹⁹ | −0.067 | +477 | +334 | +398 | +388 | +407 | 2.62×10¹⁷ |
| 300 | 10²⁰ | −0.034 | +372 | +228 | +293 | +284 | +306 | 8.64×10¹⁷ |
| 300 | 3×10²⁰ | +0.001 | +275 | +130 | +197 | +190 | +218 | 2.52×10¹⁸ |
| 300 | 10²¹ | +0.059 | +152 | +23 | +98 | +89 | +129 | 7.71×10¹⁸ |
| 600 | 10¹⁷ | −0.465 | +998 | +866 | +942 | +925 | +964 | 8.01×10¹⁴ |
| 600 | 3×10¹⁷ | −0.408 | +905 | +772 | +847 | +831 | +869 | 2.40×10¹⁵ |
| 600 | 10¹⁸ | −0.346 | +804 | +668 | +743 | +727 | +765 | 8.01×10¹⁵ |
| 600 | 3×10¹⁸ | −0.289 | +711 | +573 | +650 | +632 | +671 | 2.40×10¹⁶ |
| 600 | 10¹⁹ | −0.226 | +607 | +469 | +546 | +529 | +567 | 8.00×10¹⁶ |
| 600 | 3×10¹⁹ | −0.169 | +512 | +375 | +451 | +434 | +472 | 2.40×10¹⁷ |
| 600 | 10²⁰ | −0.104 | +407 | +270 | +347 | +330 | +368 | 7.96×10¹⁷ |
| 600 | 3×10²⁰ | −0.040 | +310 | +173 | +251 | +234 | +273 | 2.36×10¹⁸ |
| 600 | 10²¹ | +0.052 | +195 | +66 | +143 | +125 | +161 | 7.63×10¹⁸ |
| 900 | 10¹⁷ | −0.723 | +1066 | +899 | +961 | +942 | +971 | 7.57×10¹⁴ |
| 900 | 3×10¹⁷ | −0.638 | +971 | +805 | +866 | +847 | +876 | 2.27×10¹⁵ |
| 900 | 10¹⁸ | −0.544 | +868 | +701 | +763 | +743 | +773 | 7.57×10¹⁵ |
| 900 | 3×10¹⁸ | −0.459 | +773 | +606 | +668 | +649 | +678 | 2.27×10¹⁶ |
| 900 | 10¹⁹ | −0.365 | +669 | +502 | +564 | +545 | +574 | 7.57×10¹⁶ |
| 900 | 3×10¹⁹ | −0.279 | +574 | +408 | +469 | +450 | +479 | 2.27×10¹⁷ |
| 900 | 10²⁰ | −0.183 | +470 | +304 | +365 | +346 | +374 | 7.54×10¹⁷ |
| 900 | 3×10²⁰ | −0.090 | +375 | +209 | +268 | +249 | +277 | 2.24×10¹⁸ |
| 900 | 10²¹ | +0.036 | +269 | +111 | +155 | +136 | +159 | 7.21×10¹⁸ |

With four different tenths of the k-points left out of the fit, the mean S at 300 K and 10¹⁹ holes per cm³ is +483.8, +483.1, +483.4 and +483.5.

With electrons, BoltzTraP2's sums give the following, with S in μV/K:

| T (K) | Net doping per cm³ | Fermi level into the band (eV) | S xx | S yy | S zz | Mean S | Mean S in the second model | σ/τ (S/(m s)) |
| --- | --- | --- | --- | --- | --- | --- | --- | --- |
| 300 | 10¹⁷ | −0.199 | −829 | −820 | −837 | −831 | −810 | 9.56×10¹⁴ |
| 300 | 3×10¹⁷ | −0.171 | −734 | −725 | −744 | −737 | −716 | 2.87×10¹⁵ |
| 300 | 10¹⁸ | −0.140 | −631 | −622 | −639 | −633 | −612 | 9.55×10¹⁵ |
| 300 | 3×10¹⁸ | −0.111 | −535 | −527 | −545 | −538 | −517 | 2.87×10¹⁶ |
| 300 | 10¹⁹ | −0.080 | −432 | −423 | −440 | −435 | −414 | 9.53×10¹⁶ |
| 300 | 3×10¹⁹ | −0.050 | −337 | −328 | −346 | −340 | −319 | 2.85×10¹⁷ |
| 300 | 10²⁰ | −0.015 | −238 | −224 | −244 | −238 | −216 | 9.33×10¹⁷ |
| 300 | 3×10²⁰ | +0.025 | −157 | −130 | −156 | −148 | −125 | 2.66×10¹⁸ |
| 300 | 10²¹ | +0.096 | −115 | −36 | −76 | −65 | −47 | 7.44×10¹⁸ |
| 600 | 10¹⁷ | −0.442 | −986 | −884 | −912 | −895 | −871 | 7.74×10¹⁴ |
| 600 | 3×10¹⁷ | −0.385 | −896 | −789 | −816 | −800 | −776 | 2.32×10¹⁵ |
| 600 | 10¹⁸ | −0.323 | −796 | −685 | −713 | −696 | −672 | 7.74×10¹⁵ |
| 600 | 3×10¹⁸ | −0.266 | −703 | −591 | −620 | −602 | −578 | 2.32×10¹⁶ |
| 600 | 10¹⁹ | −0.203 | −598 | −487 | −514 | −498 | −474 | 7.73×10¹⁶ |
| 600 | 3×10¹⁹ | −0.146 | −505 | −393 | −421 | −403 | −379 | 2.31×10¹⁷ |
| 600 | 10²⁰ | −0.080 | −405 | −289 | −317 | −300 | −276 | 7.59×10¹⁷ |
| 600 | 3×10²⁰ | −0.015 | −324 | −198 | −225 | −206 | −182 | 2.19×10¹⁸ |
| 600 | 10²¹ | +0.078 | −253 | −113 | −126 | −108 | −85 | 6.29×10¹⁸ |
| 900 | 10¹⁷ | −0.704 | −1110 | −934 | −949 | −927 | −904 | 6.18×10¹⁴ |
| 900 | 3×10¹⁷ | −0.619 | −1013 | −839 | −855 | −833 | −809 | 1.85×10¹⁵ |
| 900 | 10¹⁸ | −0.526 | −911 | −735 | −752 | −729 | −705 | 6.17×10¹⁵ |
| 900 | 3×10¹⁸ | −0.440 | −817 | −641 | −657 | −634 | −611 | 1.85×10¹⁶ |
| 900 | 10¹⁹ | −0.347 | −713 | −537 | −553 | −530 | −507 | 6.16×10¹⁶ |
| 900 | 3×10¹⁹ | −0.261 | −618 | −443 | −458 | −436 | −412 | 1.84×10¹⁷ |
| 900 | 10²⁰ | −0.165 | −515 | −340 | −355 | −332 | −308 | 6.06×10¹⁷ |
| 900 | 3×10²⁰ | −0.073 | −423 | −248 | −260 | −237 | −214 | 1.75×10¹⁸ |
| 900 | 10²¹ | +0.046 | −323 | −156 | −154 | −134 | −110 | 5.10×10¹⁸ |

With four different tenths of the k-points left out of the fit, the mean S at 300 K and 10¹⁹ electrons per cm³ is −434.9, −434.6, −434.7 and −434.8.

### Limits

The error bar on a Seebeck coefficient from the bands alone is its largest change when a tenth of the k-points is left out of the fit. That covers the sampling alone, and not the functional or the model. Along [1 0 0] and [1 1 2] the electrons' mass is over 3, so their motion that way would be by hopping, and band transport's values along it aren't to be believed. Spin–orbit coupling is left out of S1, though heavy elements make up much of a band edge in the run that relaxed the cell, so that side's mass is uncertain. No power factor is given for holes. The holes' conductivity mass is over 3 electron masses, so they would go only about an atomic spacing between collisions, and band transport doesn't describe them. No power factor is given for electrons. It would need the static permittivity and the elastic constants of this cell from DFT. The holes are so heavy that they may hop, and the Seebeck coefficient of a band then doesn't apply. The bands are taken as rigid, and as they are at 0 K. Whether the crystal can be doped so far, or survives these temperatures, isn't decided here.
